# Simulated properties of BeXe5Cl12, polymorph S14

The nominal charges in BeXe5Cl12 are Be +2, Xe +2 and Cl -1. A structure search gave the polymorphs and their orderings their names. “The learned potential” is the interatomic potential of that search. Our DFT code, like VASP, is a plane-wave DFT code. These logs supplement a report on the compound, whose other calculations supply the inputs that aren't derived here.

S14, an ordered state, as relaxed in r²SCAN+rVV10 with no U, in fractional coordinates:
P1; a 5.147, b 14.609, c 17.984, α 72.8, β 85.0, γ 86.1
Be 0.162 0.502 0.480
Be 0.660 0.501 0.481
Xe 0.965 0.373 0.878
Xe 0.581 0.929 0.693
Xe 0.441 0.069 0.248
Xe 0.908 0.191 0.575
Xe 0.005 0.940 0.112
Xe 0.552 0.453 0.241
Xe 0.436 0.557 0.719
Xe 0.062 0.657 0.085
Xe 0.478 0.161 0.001
Xe 0.573 0.871 0.944
Cl 0.433 0.397 0.473
Cl 0.893 0.462 0.572
Cl 0.931 0.539 0.389
Cl 0.390 0.606 0.488
Cl 0.546 0.946 0.469
Cl 0.338 0.059 0.487
Cl 0.594 0.484 0.029
Cl 0.412 0.544 0.932
Cl 0.954 0.109 0.865
Cl 0.159 0.345 0.108
Cl 0.144 0.047 0.790
Cl 0.056 0.888 0.346
Cl 0.804 0.789 0.404
Cl 0.860 0.673 0.846
Cl 0.876 0.251 0.146
Cl 0.146 0.765 0.800
Cl 0.304 0.695 0.279
Cl 0.581 0.780 0.217
Cl 0.867 0.717 0.616
Cl 0.152 0.806 0.563
Cl 0.786 0.199 0.369
Cl 0.102 0.277 0.335
Cl 0.567 0.245 0.762
Cl 0.294 0.312 0.689
Be has 4 Cl at 2.02–2.03 Å; Cl–Cl contacts of 1.99–2.01 Å.
By those neighbours, the Be polyhedra share edges with one another and form chains; no two Xe share an anion. All the bonds between cations and anions together form isolated groups and chains.

A calculation below may use another cell or other axes, or relax the structure again.

## Charges and bonding of BeXe5Cl12 in polymorph S14

It is one ordered structure, in space group P1.

Bader's analysis divides space at the surfaces across which the electron density has no gradient, so that each nucleus has a basin. The basins were found in the density of all electrons, rebuilt from the projector-augmented waves, with the weights of Yu and Trinkle in critic2. The smooth valence density was then added up in them, since a grid can't resolve the cusps at the nuclei.

The cell has 36 atoms, and these vectors in Å, which fix the axes x, y and z and all fractional coordinates: a₁ = (5.1470, -0.0052, 0.0624); a₂ = (1.0126, 14.5732, -0.0670); a₃ = (1.3740, 5.3174, 17.1245). The density is that of r²SCAN+rVV10 in VASP at 600 eV, on a 4×2×1 mesh of k-points, and is tabulated on a grid of 80×216×270 points.

```
       N       E                     dE             d eps       ncg     rms          rms(c)
DAV:   1    -0.393528646834E+03   -0.39353E+03   -0.62978E+00  2008   0.810E+00    0.396E+00
DAV:   2    -0.393500071030E+03    0.28576E-01   -0.18159E-01  2280   0.109E+00    0.240E+00
DAV:   3    -0.393496797937E+03    0.32731E-02   -0.76540E-02  2216   0.645E-01    0.468E-01
DAV:   4    -0.393497184957E+03   -0.38702E-03   -0.77411E-03  2216   0.237E-01    0.174E-01
DAV:   5    -0.393496944865E+03    0.24009E-03   -0.11561E-03  2280   0.860E-02    0.106E-01
DAV:   6    -0.393496914541E+03    0.30324E-04   -0.29257E-04  2296   0.528E-02    0.268E-02
DAV:   7    -0.393496916886E+03   -0.23448E-05   -0.11647E-04  2080   0.280E-02    0.184E-02
DAV:   8    -0.393496911291E+03    0.55943E-05   -0.26954E-05  1680   0.141E-02
   1 F= -.39349691E+03 E0= -.39349691E+03  d E =-.702653E-14
```

This is critic2's table, with the atoms in order of atomic number. Volumes are in bohr³, each of 0.14818 Å³. The last column has the valence electrons in each basin, and the columns cp, ncp and mult, which label the sites, aren't used. Nor are Pop and Lap, the sums of the whole density and its Laplacian, which the cusps spoil.

```
* Integrated atomic properties
# Integrable properties 1 to 4
# Id   cp   ncp   Name  Z   mult     Volume            Pop             Lap          electrons
  1    1    1      Be   4   --   1.25368773E+01  2.28954243E+00 -2.96910180E-02  3.00065907E-01
  2    2    2      Be   4   --   1.25416485E+01  2.29254814E+00  3.43581842E-02  3.00000779E-01
  3    3    3      Cl   17  --   2.24668069E+02  1.74687155E+01  3.27504092E-01  7.85501128E+00
  4    4    4      Cl   17  --   2.19829565E+02  1.75851530E+01 -1.38814489E+00  7.84657540E+00
  5    5    5      Cl   17  --   2.22668624E+02  1.74135566E+01 -4.80410928E-01  7.84158135E+00
  6    6    6      Cl   17  --   2.15937783E+02  1.81597805E+01  6.47423160E-01  7.84565902E+00
  7    7    7      Cl   17  --   1.91954756E+02  1.67252041E+01 -1.30454381E+00  6.99502072E+00
  8    8    8      Cl   17  --   2.15663876E+02  1.71165544E+01 -1.69653022E-01  7.02436958E+00
  9    9    9      Cl   17  --   1.97423451E+02  1.65422851E+01  7.80880780E-02  6.99229116E+00
  10   10   10     Cl   17  --   1.96279559E+02  1.66977680E+01  3.32978556E-01  6.98831000E+00
  11   11   11     Cl   17  --   2.02599151E+02  1.65077320E+01 -1.19673494E-01  7.01734443E+00
  12   12   12     Cl   17  --   2.07121536E+02  1.66967525E+01 -1.46799895E+01  7.01793750E+00
  13   13   13     Cl   17  --   2.18045497E+02  1.68024244E+01  3.48859735E-01  7.01245286E+00
  14   14   14     Cl   17  --   2.07420437E+02  1.65760818E+01 -2.18024951E-01  7.00753623E+00
  15   15   15     Cl   17  --   1.94723957E+02  1.67747147E+01  9.96482978E-01  7.00344383E+00
  16   16   16     Cl   17  --   2.06961798E+02  1.65998697E+01  2.20384791E+01  7.02549911E+00
  17   17   17     Cl   17  --   2.14848048E+02  1.69078330E+01 -3.95518455E-02  7.04053077E+00
  18   18   18     Cl   17  --   2.13290072E+02  1.72555887E+01 -6.05807347E-01  7.03905809E+00
  19   19   19     Cl   17  --   2.01757316E+02  1.67654369E+01  1.08339218E+01  7.02823774E+00
  20   20   20     Cl   17  --   2.16777186E+02  1.64616913E+01 -1.41464460E+00  7.02962348E+00
  21   21   21     Cl   17  --   2.05479743E+02  1.66904586E+01  7.65199479E-01  7.04886730E+00
  22   22   22     Cl   17  --   2.05656418E+02  1.82836764E+01  1.07248105E-02  7.02450621E+00
  23   23   23     Cl   17  --   2.09672838E+02  1.73008155E+01  1.57182768E+00  7.02047530E+00
  24   24   24     Cl   17  --   2.10432456E+02  1.68100248E+01  5.19646511E-02  7.02573243E+00
  25   25   25     Cl   17  --   2.08855371E+02  1.66790977E+01  7.20520456E-02  7.01456675E+00
  26   26   26     Cl   17  --   2.07225260E+02  1.67642752E+01 -6.27177035E-01  7.04227572E+00
  27   27   27     Xe   54  --   3.60865567E+02  5.25329423E+01  1.11175336E+00  7.98192954E+00
  28   28   28     Xe   54  --   3.59169815E+02  5.19540997E+01  1.13866849E-01  7.93178729E+00
  29   29   29     Xe   54  --   3.52128306E+02  5.39798053E+01  2.65248628E+00  7.93728167E+00
  30   30   30     Xe   54  --   3.62643327E+02  5.19313795E+01 -4.40792752E-01  7.95471377E+00
  31   31   31     Xe   54  --   3.60944454E+02  5.23650986E+01  3.90156484E+01  7.96149820E+00
  32   32   32     Xe   54  --   3.54143515E+02  5.54406138E+01 -1.03253398E+00  7.95432069E+00
  33   33   33     Xe   54  --   3.45448601E+02  5.25573481E+01 -6.51860855E-01  7.94570834E+00
  34   34   34     Xe   54  --   3.85626712E+02  1.23611224E+02 -5.77598922E+01  7.98655662E+00
  35   35   35     Xe   54  --   3.61574278E+02  5.43181217E+01  1.17093067E-01  7.97114880E+00
  36   36   36     Xe   54  --   3.92018452E+02  5.56581036E+01 -1.58320066E-01  7.98808457E+00
------------------------------------------------------------------------------------------------
  Sum                            8.67493432E+03  1.01651632E+03  7.64808217E-11  2.52000002E+02
```

critic2 took 13.9 s, reading the grids included, with 16 threads (Intel(R) Xeon(R) Processor).

The basins hold 252.000 of the cell's 252 valence electrons, and fill 1285.49 of its 1285.49 Å³. An atom's charge is the valence count that the calculation gives it, less the electrons N in its basin. Its radius is that of a sphere of the basin's volume.

| Site | Atoms | Fractional position | Valence | N | Charge (e) | Volume (Å³) | Radius (Å) |
| --- | --- | --- | --- | --- | --- | --- | --- |
| Be1 | 1 | 0.162 0.502 0.480 | 2 | 0.300 | +1.700 | 1.86 | 0.76 |
| Be2 | 1 | 0.660 0.501 0.481 | 2 | 0.300 | +1.700 | 1.86 | 0.76 |
| Xe1 | 1 | 0.965 0.373 0.878 | 8 | 7.982 | +0.018 | 53.47 | 2.34 |
| Xe2 | 1 | 0.581 0.929 0.693 | 8 | 7.932 | +0.068 | 53.22 | 2.33 |
| Xe3 | 1 | 0.441 0.069 0.248 | 8 | 7.937 | +0.063 | 52.18 | 2.32 |
| Xe4 | 1 | 0.908 0.191 0.575 | 8 | 7.955 | +0.045 | 53.74 | 2.34 |
| Xe5 | 1 | 0.005 0.940 0.112 | 8 | 7.962 | +0.038 | 53.49 | 2.34 |
| Xe6 | 1 | 0.552 0.453 0.241 | 8 | 7.954 | +0.046 | 52.48 | 2.32 |
| Xe7 | 1 | 0.436 0.557 0.719 | 8 | 7.946 | +0.054 | 51.19 | 2.30 |
| Xe8 | 1 | 0.062 0.657 0.085 | 8 | 7.987 | +0.013 | 57.14 | 2.39 |
| Xe9 | 1 | 0.478 0.161 0.001 | 8 | 7.971 | +0.029 | 53.58 | 2.34 |
| Xe10 | 1 | 0.573 0.871 0.944 | 8 | 7.988 | +0.012 | 58.09 | 2.40 |
| Cl1 | 1 | 0.433 0.397 0.473 | 7 | 7.855 | -0.855 | 33.29 | 2.00 |
| Cl2 | 1 | 0.893 0.462 0.572 | 7 | 7.847 | -0.847 | 32.58 | 1.98 |
| Cl3 | 1 | 0.931 0.539 0.389 | 7 | 7.842 | -0.842 | 33.00 | 1.99 |
| Cl4 | 1 | 0.390 0.606 0.488 | 7 | 7.846 | -0.846 | 32.00 | 1.97 |
| Cl5 | 1 | 0.546 0.946 0.469 | 7 | 6.995 | +0.005 | 28.44 | 1.89 |
| Cl6 | 1 | 0.338 0.059 0.487 | 7 | 7.024 | -0.024 | 31.96 | 1.97 |
| Cl7 | 1 | 0.594 0.484 0.029 | 7 | 6.992 | +0.008 | 29.26 | 1.91 |
| Cl8 | 1 | 0.412 0.544 0.932 | 7 | 6.988 | +0.012 | 29.09 | 1.91 |
| Cl9 | 1 | 0.954 0.109 0.865 | 7 | 7.017 | -0.017 | 30.02 | 1.93 |
| Cl10 | 1 | 0.159 0.345 0.108 | 7 | 7.018 | -0.018 | 30.69 | 1.94 |
| Cl11 | 1 | 0.144 0.047 0.790 | 7 | 7.013 | -0.013 | 32.31 | 1.98 |
| Cl12 | 1 | 0.056 0.888 0.346 | 7 | 7.008 | -0.008 | 30.74 | 1.94 |
| Cl13 | 1 | 0.804 0.789 0.404 | 7 | 7.003 | -0.003 | 28.86 | 1.90 |
| Cl14 | 1 | 0.860 0.673 0.846 | 7 | 7.026 | -0.026 | 30.67 | 1.94 |
| Cl15 | 1 | 0.876 0.251 0.146 | 7 | 7.040 | -0.040 | 31.84 | 1.97 |
| Cl16 | 1 | 0.146 0.765 0.800 | 7 | 7.039 | -0.039 | 31.61 | 1.96 |
| Cl17 | 1 | 0.304 0.695 0.279 | 7 | 7.028 | -0.028 | 29.90 | 1.93 |
| Cl18 | 1 | 0.581 0.780 0.217 | 7 | 7.030 | -0.030 | 32.12 | 1.97 |
| Cl19 | 1 | 0.867 0.717 0.616 | 7 | 7.049 | -0.049 | 30.45 | 1.94 |
| Cl20 | 1 | 0.152 0.806 0.563 | 7 | 7.024 | -0.024 | 30.48 | 1.94 |
| Cl21 | 1 | 0.786 0.199 0.369 | 7 | 7.021 | -0.021 | 31.07 | 1.95 |
| Cl22 | 1 | 0.102 0.277 0.335 | 7 | 7.026 | -0.026 | 31.18 | 1.95 |
| Cl23 | 1 | 0.567 0.245 0.762 | 7 | 7.015 | -0.015 | 30.95 | 1.95 |
| Cl24 | 1 | 0.294 0.312 0.689 | 7 | 7.042 | -0.042 | 30.71 | 1.94 |

For an error bar the charges were found again in r²SCAN with lighter settings: 500 eV, a 3×1×1 mesh, a grid of 64×180×216 points and no rVV10.

```
* Integrated atomic properties
# Integrable properties 1 to 4
# Id   cp   ncp   Name  Z   mult     Volume            Pop             Lap          electrons
  1    1    1      Be   4   --   1.26803465E+01  2.29053208E+00  1.10183282E-02  3.04334587E-01
  2    2    2      Be   4   --   1.26869305E+01  2.30161083E+00  1.10305318E-03  3.04275934E-01
  3    3    3      Cl   17  --   2.24707638E+02  1.73167318E+01  8.47285876E-01  7.85332885E+00
  4    4    4      Cl   17  --   2.19650018E+02  1.74510904E+01  3.73138833E-01  7.84402532E+00
  5    5    5      Cl   17  --   2.22465973E+02  1.78253645E+01 -3.58362697E-01  7.83915965E+00
  6    6    6      Cl   17  --   2.15977315E+02  1.77327511E+01 -1.49149993E-01  7.84428873E+00
  7    7    7      Cl   17  --   1.91945464E+02  1.68248816E+01 -1.28035339E-01  6.99482494E+00
  8    8    8      Cl   17  --   2.15764178E+02  1.66090177E+01 -6.88730923E-01  7.02438521E+00
  9    9    9      Cl   17  --   1.97317715E+02  1.72780601E+01  1.06772927E+00  6.99200581E+00
  10   10   10     Cl   17  --   1.96131926E+02  1.65085632E+01 -1.60171317E-01  6.98785524E+00
  11   11   11     Cl   17  --   2.02692914E+02  1.69509557E+01  1.44536768E+00  7.01768464E+00
  12   12   12     Cl   17  --   2.07108026E+02  1.67568551E+01 -7.96876355E-01  7.01745910E+00
  13   13   13     Cl   17  --   2.18197385E+02  1.63638745E+01 -2.00503993E-02  7.01211745E+00
  14   14   14     Cl   17  --   2.07313906E+02  1.64364892E+01  3.31316556E-01  7.00746621E+00
  15   15   15     Cl   17  --   1.94839646E+02  1.66336226E+01  3.89371877E-01  7.00355178E+00
  16   16   16     Cl   17  --   2.06977209E+02  1.87697445E+01 -2.67623063E-02  7.02521015E+00
  17   17   17     Cl   17  --   2.14920509E+02  1.72317426E+01 -4.06473588E-01  7.03988443E+00
  18   18   18     Cl   17  --   2.13331560E+02  1.65318215E+01  2.02528064E-01  7.03874169E+00
  19   19   19     Cl   17  --   2.01794702E+02  1.64217883E+01 -3.46829578E-01  7.02803038E+00
  20   20   20     Cl   17  --   2.16720621E+02  1.68116990E+01 -8.43460317E-01  7.02951067E+00
  21   21   21     Cl   17  --   2.05450494E+02  1.69425120E+01  7.66597830E-01  7.04865518E+00
  22   22   22     Cl   17  --   2.05600518E+02  1.67998658E+01 -2.19971698E-01  7.02447567E+00
  23   23   23     Cl   17  --   2.09635151E+02  1.68019398E+01  6.01700754E-01  7.02013324E+00
  24   24   24     Cl   17  --   2.10432094E+02  1.63846815E+01 -7.61501527E-01  7.02530127E+00
  25   25   25     Cl   17  --   2.08697895E+02  1.65091475E+01 -1.25793712E+00  7.01424468E+00
  26   26   26     Cl   17  --   2.07123968E+02  1.84598670E+01  4.55412661E-01  7.04182502E+00
  27   27   27     Xe   54  --   3.61040576E+02  5.17988415E+01 -1.36076794E+00  7.98261053E+00
  28   28   28     Xe   54  --   3.59149258E+02  5.22850861E+01  1.32630620E-01  7.93199536E+00
  29   29   29     Xe   54  --   3.52159561E+02  5.12828965E+01  1.58557030E+00  7.93753174E+00
  30   30   30     Xe   54  --   3.62732792E+02  5.20638409E+01 -1.56260296E+00  7.95532082E+00
  31   31   31     Xe   54  --   3.60892204E+02  5.19638383E+01 -1.00796343E+00  7.96134062E+00
  32   32   32     Xe   54  --   3.54163363E+02  5.12733368E+01 -1.17686000E+00  7.95503471E+00
  33   33   33     Xe   54  --   3.45460023E+02  5.24995895E+01 -2.33118527E-01  7.94650306E+00
  34   34   34     Xe   54  --   3.85751987E+02  5.20422152E+01  4.45930928E+00  7.98723963E+00
  35   35   35     Xe   54  --   3.61491368E+02  5.32013004E+01 -1.27805303E+00  7.97105390E+00
  36   36   36     Xe   54  --   3.91929087E+02  5.32599204E+01  1.13598053E-01  7.98859129E+00
------------------------------------------------------------------------------------------------
  Sum                            8.67493432E+03  9.34616076E+02  6.18445573E-12  2.51999997E+02
```

critic2 took 15.4 s, reading the grids included, with 16 threads (Intel(R) Xeon(R) Processor).

Then they were found with those settings in the hybrid HSE06.

```
       N       E                     dE             d eps       ncg     rms          rms(c)
DAV:   1    -0.797216982882E+02   -0.79722E+02   -0.59765E+00   608   0.874E+00    0.666E+00
DAV:   2    -0.797624155797E+02   -0.40717E-01   -0.22565E-01   640   0.133E+00    0.547E+00
DAV:   3    -0.797560780549E+02    0.63375E-02   -0.84516E-03   672   0.272E-01    0.420E+00
DAV:   4    -0.797522045008E+02    0.38736E-02   -0.29718E-03   544   0.126E-01    0.315E+00
DAV:   5    -0.797504444281E+02    0.17601E-02   -0.14390E-03   384   0.906E-02    0.236E+00
DAV:   6    -0.797496502859E+02    0.79414E-03   -0.79549E-04   336   0.672E-02    0.175E+00
DAV:   7    -0.797493017988E+02    0.34849E-03   -0.34741E-04   336   0.465E-02    0.130E+00
DAV:   8    -0.797491471954E+02    0.15460E-03   -0.17910E-04   336   0.357E-02    0.972E-01
DAV:   9    -0.797490826548E+02    0.64541E-04   -0.95347E-05   336   0.278E-02    0.723E-01
DAV:  10    -0.797490588863E+02    0.23769E-04   -0.57637E-05   336   0.225E-02    0.537E-01
DAV:  11    -0.797490536102E+02    0.52761E-05   -0.31574E-05   336   0.176E-02    0.398E-01
DAV:  12    -0.797490554071E+02   -0.17969E-05   -0.19687E-05   336   0.144E-02    0.295E-01
DAV:  13    -0.797490596182E+02   -0.42111E-05   -0.11566E-05   336   0.114E-02    0.218E-01
DAV:  14    -0.797490638748E+02   -0.42566E-05   -0.75273E-06   336   0.939E-03
   1 F= -.79749064E+02 E0= -.79749064E+02  d E =-.843313E-21
```

```
* Integrated atomic properties
# Integrable properties 1 to 4
# Id   cp   ncp   Name  Z   mult     Volume            Pop             Lap          electrons
  1    1    1      Be   4   --   1.31377581E+01  2.30723403E+00  1.29600963E-02  3.20551576E-01
  2    2    2      Be   4   --   1.31451399E+01  2.31830164E+00  6.33180752E-03  3.20474963E-01
  3    3    3      Cl   17  --   2.24561500E+02  1.73085710E+01  8.40348578E-01  7.84424866E+00
  4    4    4      Cl   17  --   2.19510135E+02  1.74443522E+01  3.55566537E-01  7.83612276E+00
  5    5    5      Cl   17  --   2.22322922E+02  1.78193990E+01 -3.55968004E-01  7.83194472E+00
  6    6    6      Cl   17  --   2.15779238E+02  1.77258630E+01 -1.68894862E-01  7.83617882E+00
  7    7    7      Cl   17  --   1.91969153E+02  1.68251722E+01 -1.22466150E-01  6.99557521E+00
  8    8    8      Cl   17  --   2.15787001E+02  1.66064374E+01 -7.36883971E-01  7.02238166E+00
  9    9    9      Cl   17  --   1.97531445E+02  1.72817232E+01  1.04804256E+00  6.99566633E+00
  10   10   10     Cl   17  --   1.96337660E+02  1.65123570E+01 -4.29775204E-02  6.99169840E+00
  11   11   11     Cl   17  --   2.02832708E+02  1.69524357E+01  1.37489825E+00  7.01905315E+00
  12   12   12     Cl   17  --   2.06988681E+02  1.67523050E+01 -7.78770885E-01  7.01372657E+00
  13   13   13     Cl   17  --   2.18201189E+02  1.63610924E+01 -9.77425489E-03  7.00942207E+00
  14   14   14     Cl   17  --   2.07285355E+02  1.64338839E+01  3.37289184E-01  7.00500551E+00
  15   15   15     Cl   17  --   1.95030000E+02  1.66369488E+01  3.43017133E-01  7.00696325E+00
  16   16   16     Cl   17  --   2.06811890E+02  1.87646348E+01 -8.89048962E-03  7.02054406E+00
  17   17   17     Cl   17  --   2.14854001E+02  1.72266184E+01 -4.22508894E-01  7.03565625E+00
  18   18   18     Cl   17  --   2.13238308E+02  1.65269382E+01  2.13490679E-01  7.03422818E+00
  19   19   19     Cl   17  --   2.01629845E+02  1.64179967E+01 -3.41309902E-01  7.02414345E+00
  20   20   20     Cl   17  --   2.16642185E+02  1.68072741E+01 -8.39995995E-01  7.02497702E+00
  21   21   21     Cl   17  --   2.05258116E+02  1.69364352E+01  8.09691879E-01  7.04300362E+00
  22   22   22     Cl   17  --   2.05332712E+02  1.67934853E+01 -2.22611473E-01  7.01857408E+00
  23   23   23     Cl   17  --   2.09514055E+02  1.67981170E+01  5.89561668E-01  7.01703289E+00
  24   24   24     Cl   17  --   2.10372857E+02  1.63812747E+01 -7.48429588E-01  7.02256789E+00
  25   25   25     Cl   17  --   2.08503096E+02  1.65037250E+01 -1.32575632E+00  7.00889230E+00
  26   26   26     Cl   17  --   2.06960040E+02  1.84549610E+01  4.18655328E-01  7.03699482E+00
  27   27   27     Xe   54  --   3.60950962E+02  5.17998920E+01 -1.28752513E+00  7.98390926E+00
  28   28   28     Xe   54  --   3.59447401E+02  5.22946794E+01  1.26899133E-01  7.94165615E+00
  29   29   29     Xe   54  --   3.52387329E+02  5.12913112E+01  1.63289710E+00  7.94650794E+00
  30   30   30     Xe   54  --   3.62747621E+02  5.20692007E+01 -1.47615190E+00  7.96077262E+00
  31   31   31     Xe   54  --   3.61013303E+02  5.19692487E+01 -9.47871895E-01  7.96659366E+00
  32   32   32     Xe   54  --   3.54199694E+02  5.12791902E+01 -1.12033206E+00  7.96060738E+00
  33   33   33     Xe   54  --   3.45540355E+02  5.25063193E+01 -3.47646397E-01  7.95289912E+00
  34   34   34     Xe   54  --   3.85636256E+02  5.20428920E+01  4.41183344E+00  7.98742202E+00
  35   35   35     Xe   54  --   3.61573530E+02  5.32052571E+01 -1.35008246E+00  7.97538645E+00
  36   36   36     Xe   54  --   3.91900879E+02  5.32604382E+01  1.33364784E-01  7.98861470E+00
------------------------------------------------------------------------------------------------
  Sum                            8.67493432E+03  9.34615966E+02  7.24986737E-12  2.51999998E+02
```

The error bar is the root of the sum of the squares of the two changes in each element's mean. It covers the settings and the choice between these two functionals, and not the choice of how to divide space.

| Element | First run (e) | Lighter settings (e) | HSE06 (e) | ± |
| --- | --- | --- | --- | --- |
| Be | +1.700 | +1.696 | +1.679 | 0.017 |
| Xe | +0.039 | +0.038 | +0.034 | 0.005 |
| Cl | -0.158 | -0.157 | -0.154 | 0.003 |

Hirshfeld's rule divides space otherwise. It shares the density at each point among the atoms in proportion to their free, neutral densities, and usually gives smaller charges. Here it was applied to the smooth valence density of the first run.

```
* Integrated atomic properties
# Integrable properties 1 to 4
# Id   cp   ncp   Name  Z   mult     Volume            Pop             Lap          electrons
  1    1    1      Be   4   --   1.02609468E+02  3.86734038E+00  2.49000778E+00  1.88288541E+00
  2    2    2      Be   4   --   1.03279279E+02  3.86936622E+00  2.48678623E+00  1.88184045E+00
  3    3    3      Cl   17  --   1.83949239E+02  1.66863238E+01 -1.21590353E+00  7.06987728E+00
  4    4    4      Cl   17  --   1.78676967E+02  1.68063189E+01 -1.23020052E+00  7.06511439E+00
  5    5    5      Cl   17  --   1.80771926E+02  1.66380982E+01 -1.22091708E+00  7.06357783E+00
  6    6    6      Cl   17  --   1.75193708E+02  1.73806420E+01 -1.21872593E+00  7.06390936E+00
  7    7    7      Cl   17  --   1.93390983E+02  1.67249869E+01 -1.06414976E-02  6.99474127E+00
  8    8    8      Cl   17  --   2.13165609E+02  1.71062819E+01 -5.76802829E-02  7.01384654E+00
  9    9    9      Cl   17  --   1.97801622E+02  1.65309682E+01 -5.52366809E-02  6.98078880E+00
  10   10   10     Cl   17  --   1.96648542E+02  1.66884325E+01 -5.37071618E-02  6.97880756E+00
  11   11   11     Cl   17  --   2.01809042E+02  1.64900131E+01 -7.17574783E-02  6.99937328E+00
  12   12   12     Cl   17  --   2.05061835E+02  1.67033795E+01 -5.37212951E-03  7.02448056E+00
  13   13   13     Cl   17  --   2.16674906E+02  1.68038078E+01 -4.02625183E-02  7.01355268E+00
  14   14   14     Cl   17  --   2.05585953E+02  1.65823349E+01 -1.88751924E-02  7.01351018E+00
  15   15   15     Cl   17  --   1.93055553E+02  1.67534690E+01 -5.42856112E-02  6.98221175E+00
  16   16   16     Cl   17  --   2.04892450E+02  1.66027495E+01 -8.91748580E-03  7.02828514E+00
  17   17   17     Cl   17  --   2.11867512E+02  1.68974299E+01 -5.36512602E-02  7.02992520E+00
  18   18   18     Cl   17  --   2.10276743E+02  1.72476325E+01 -5.87230865E-02  7.03080873E+00
  19   19   19     Cl   17  --   1.99674830E+02  1.67529923E+01 -5.17644944E-02  7.01573997E+00
  20   20   20     Cl   17  --   2.13238049E+02  1.64610268E+01 -3.91904210E-02  7.02860396E+00
  21   21   21     Cl   17  --   2.01450041E+02  1.66786951E+01 -4.91898843E-02  7.03675893E+00
  22   22   22     Cl   17  --   2.02993860E+02  1.82920213E+01 -3.25790370E-03  7.03280434E+00
  23   23   23     Cl   17  --   2.08134409E+02  1.73001597E+01 -2.51559237E-02  7.01969000E+00
  24   24   24     Cl   17  --   2.07170939E+02  1.68037446E+01 -4.07537080E-02  7.01923468E+00
  25   25   25     Cl   17  --   2.06424166E+02  1.66895454E+01  1.16315351E-03  7.02490372E+00
  26   26   26     Cl   17  --   2.03150474E+02  1.67438818E+01 -7.09572122E-02  7.02176722E+00
  27   27   27     Xe   54  --   3.63302583E+02  5.25446462E+01  7.53634857E-02  7.99388251E+00
  28   28   28     Xe   54  --   3.63448399E+02  5.19609583E+01  8.64693765E-02  7.93924196E+00
  29   29   29     Xe   54  --   3.55873744E+02  5.39851818E+01  7.75775604E-02  7.94320284E+00
  30   30   30     Xe   54  --   3.63542688E+02  5.19357296E+01  7.61107611E-02  7.95963604E+00
  31   31   31     Xe   54  --   3.63926576E+02  5.23690812E+01  4.52466485E-02  7.96583644E+00
  32   32   32     Xe   54  --   3.55800035E+02  5.54453944E+01  7.42775648E-02  7.95960616E+00
  33   33   33     Xe   54  --   3.47798814E+02  5.25637843E+01  8.23643101E-02  7.95274020E+00
  34   34   34     Xe   54  --   3.87175862E+02  1.23620589E+02  6.00874181E-02  7.99609874E+00
  35   35   35     Xe   54  --   3.63987037E+02  5.43233919E+01  4.84311649E-02  7.97668646E+00
  36   36   36     Xe   54  --   3.93130477E+02  5.56659183E+01  5.12415249E-02  7.99603184E+00
------------------------------------------------------------------------------------------------
  Sum                            8.67493432E+03  1.01651632E+03 -1.57337153E-08  2.52000002E+02
```

critic2 took 16.3 s, reading the grids included, with 16 threads (Intel(R) Xeon(R) Processor).

| Element | Valence | Mean N | Hirshfeld charge (e) | Bader charge (e) |
| --- | --- | --- | --- | --- |
| Be | 2 | 1.882 | +0.118 | +1.700 |
| Xe | 8 | 7.968 | +0.032 | +0.039 |
| Cl | 7 | 7.023 | -0.023 | -0.158 |

The nominal charges are oxidation states that were assumed with the composition, and not calculated, so they need not be this structure's. Against them the mean Bader charges are Be +1.70 for +2 (85%), Xe +0.04 for +2 (2%) and Cl -0.16 for -1 (16%).

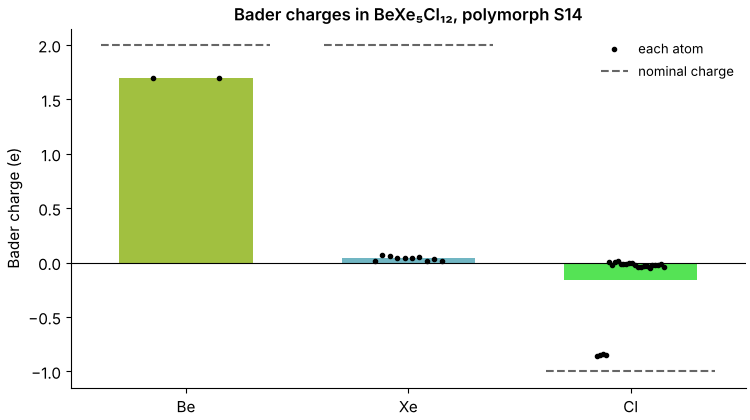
The Bader charge of each atom (dots) and each element's mean (bars), with the assumed nominal charges (dashed).

Neighbours are pairs with no third atom in the sphere that they span, and within 1.2 times either atom's nearest distance, with each distance scaled by the two covalent radii. A contact with under a fifth of the density of the densest one between the same elements is left out, as is one whose line dips twice. Along each pair's straight line the density of all electrons was interpolated, and its least value found. That lies close to the bond critical point of an unbent bond. It is low where closed shells touch, and higher where electrons are shared. Its place divides the distance into two radii.

| Pair | Distance (Å) | In the cell | Least density (e/Å³) | First radius (Å) | Second radius (Å) |
| --- | --- | --- | --- | --- | --- |
| Cl7–Cl8 | 1.989 | 1 | 1.127 | 0.99 | 0.99 |
| Cl11–Cl9 | 1.998 | 1 | 1.106 | 1.00 | 1.00 |
| Cl12–Cl13 | 1.999 | 1 | 1.106 | 1.00 | 1.00 |
| Cl21–Cl22 | 2.000 | 1 | 1.104 | 1.00 | 1.00 |
| Cl17–Cl18 | 2.001 | 1 | 1.101 | 1.00 | 1.00 |
| Cl23–Cl24 | 2.003 | 1 | 1.096 | 1.00 | 1.00 |
| Cl5–Cl6 | 2.004 | 1 | 1.094 | 1.00 | 1.00 |
| Cl10–Cl15 | 2.006 | 1 | 1.091 | 1.00 | 1.00 |
| Cl14–Cl16 | 2.008 | 1 | 1.086 | 1.00 | 1.00 |
| Cl19–Cl20 | 2.011 | 1 | 1.081 | 1.01 | 1.01 |
| Be2–Cl1 | 2.020 | 1 | 0.380 | 0.61 | 1.41 |
| Be1–Cl1 | 2.021 | 1 | 0.379 | 0.61 | 1.41 |
| Be2–Cl4 | 2.023 | 1 | 0.378 | 0.61 | 1.42 |
| Be1–Cl2 | 2.027 | 1 | 0.374 | 0.61 | 1.42 |
| Be1–Cl3 | 2.029 | 1 | 0.372 | 0.61 | 1.42 |
| Be1–Cl4 | 2.030 | 1 | 0.369 | 0.61 | 1.42 |
| Be2–Cl2 | 2.030 | 1 | 0.369 | 0.61 | 1.42 |
| Be2–Cl3 | 2.033 | 1 | 0.365 | 0.61 | 1.42 |
| Xe5–Cl18 | 3.337 | 1 | 0.088 | 1.84 | 1.50 |
| Xe7–Cl19 | 3.344 | 1 | 0.087 | 1.84 | 1.50 |
| Xe3–Cl12 | 3.368 | 1 | 0.082 | 1.85 | 1.52 |
| Xe2–Cl11 | 3.415 | 1 | 0.076 | 1.88 | 1.54 |
| Xe4–Cl6 | 3.427 | 1 | 0.076 | 1.85 | 1.58 |
| Xe2–Cl16 | 3.429 | 1 | 0.073 | 1.89 | 1.54 |
| Xe9–Cl9 | 3.509 | 1 | 0.064 | 1.89 | 1.61 |
| Xe6–Cl22 | 3.520 | 1 | 0.062 | 1.94 | 1.58 |
| Xe3–Cl15 | 3.561 | 1 | 0.056 | 1.92 | 1.64 |
| Xe6–Cl7 | 3.692 | 1 | 0.048 | 1.99 | 1.70 |
| Xe4–Cl21 | 3.777 | 1 | 0.046 | 1.96 | 1.81 |
| Xe7–Cl8 | 3.778 | 1 | 0.041 | 2.04 | 1.74 |
| Xe4–Cl24 | 3.817 | 1 | 0.041 | 2.02 | 1.79 |
| Xe6–Cl22 | 3.840 | 1 | 0.040 | 2.04 | 1.80 |
| Xe7–Cl19 | 3.851 | 1 | 0.040 | 2.00 | 1.85 |
| Xe4–Cl1 | 3.865 | 1 | 0.036 | 2.05 | 1.82 |
| Xe1–Cl7 | 3.868 | 1 | 0.038 | 2.05 | 1.82 |
| Xe8–Cl8 | 3.870 | 1 | 0.038 | 2.05 | 1.82 |
| Xe8–Cl7 | 3.871 | 1 | 0.038 | 2.05 | 1.82 |
| Xe7–Cl2 | 3.887 | 1 | 0.035 | 2.06 | 1.83 |
| Xe3–Cl21 | 3.891 | 1 | 0.035 | 2.06 | 1.83 |
| Xe1–Cl8 | 3.892 | 1 | 0.036 | 2.06 | 1.83 |
| Xe7–Cl16 | 3.894 | 1 | 0.037 | 2.02 | 1.87 |
| Xe2–Cl19 | 3.897 | 1 | 0.036 | 2.03 | 1.87 |
| Xe5–Cl18 | 3.899 | 1 | 0.036 | 2.03 | 1.87 |
| Xe2–Cl16 | 3.902 | 1 | 0.036 | 2.03 | 1.87 |
| Xe10–Cl11 | 3.903 | 1 | 0.036 | 2.03 | 1.87 |
| Xe2–Cl6 | 3.904 | 1 | 0.036 | 2.07 | 1.83 |
| Xe4–Cl23 | 3.905 | 1 | 0.036 | 2.03 | 1.87 |
| Xe6–Cl17 | 3.907 | 1 | 0.036 | 2.03 | 1.88 |
| Xe1–Cl8 | 3.908 | 1 | 0.036 | 2.07 | 1.84 |
| Xe7–Cl24 | 3.908 | 1 | 0.036 | 2.03 | 1.88 |
| Xe3–Cl5 | 3.919 | 1 | 0.035 | 2.04 | 1.88 |
| Xe6–Cl21 | 3.919 | 1 | 0.035 | 2.08 | 1.84 |
| Xe10–Cl9 | 3.930 | 1 | 0.034 | 2.08 | 1.85 |
| Xe1–Cl9 | 3.935 | 1 | 0.033 | 2.09 | 1.85 |
| Xe4–Cl2 | 3.939 | 1 | 0.035 | 2.05 | 1.89 |
| Xe9–Cl10 | 3.950 | 1 | 0.033 | 2.05 | 1.90 |
| Xe10–Cl14 | 3.956 | 1 | 0.033 | 2.10 | 1.86 |
| Xe1–Cl23 | 3.958 | 1 | 0.032 | 2.10 | 1.86 |
| Xe6–Cl3 | 3.967 | 1 | 0.030 | 2.10 | 1.86 |
| Xe2–Cl5 | 3.973 | 1 | 0.031 | 2.11 | 1.87 |
| Xe6–Cl10 | 3.974 | 1 | 0.031 | 2.11 | 1.87 |
| Xe1–Cl24 | 3.975 | 1 | 0.032 | 2.11 | 1.87 |
| Xe8–Cl18 | 3.976 | 1 | 0.032 | 2.11 | 1.87 |
| Xe3–Cl15 | 3.986 | 1 | 0.031 | 2.07 | 1.91 |
| Xe8–Cl7 | 3.997 | 1 | 0.030 | 2.12 | 1.88 |
| Xe8–Cl17 | 4.001 | 1 | 0.030 | 2.08 | 1.92 |
| Xe6–Cl1 | 4.004 | 1 | 0.030 | 2.08 | 1.92 |
| Xe6–Cl15 | 4.018 | 1 | 0.030 | 2.13 | 1.89 |
| Xe9–Cl15 | 4.021 | 1 | 0.028 | 2.13 | 1.89 |
| Xe9–Cl9 | 4.036 | 1 | 0.028 | 2.10 | 1.94 |
| Xe4–Cl11 | 4.056 | 1 | 0.027 | 2.11 | 1.95 |
| Xe4–Cl1 | 4.090 | 1 | 0.024 | 2.17 | 1.92 |
| Xe9–Cl23 | 4.098 | 1 | 0.025 | 2.17 | 1.93 |
| Xe10–Cl16 | 4.220 | 1 | 0.020 | 2.24 | 1.98 |
| Xe10–Cl16 | 4.273 | 1 | 0.019 | 2.22 | 2.05 |
| Xe10–Cl11 | 4.282 | 1 | 0.019 | 2.23 | 2.06 |
| Xe1–Xe7 | 4.056 | 1 | 0.041 | 2.03 | 2.03 |
| Xe5–Xe9 | 4.093 | 1 | 0.038 | 2.05 | 2.05 |
| Xe1–Xe9 | 4.097 | 1 | 0.038 | 2.05 | 2.05 |
| Xe1–Xe9 | 4.160 | 1 | 0.034 | 2.08 | 2.08 |
| Xe2–Xe4 | 4.174 | 1 | 0.033 | 2.09 | 2.09 |
| Xe5–Xe9 | 4.213 | 1 | 0.031 | 2.11 | 2.11 |
| Xe10–Xe8 | 4.236 | 1 | 0.030 | 2.12 | 2.12 |
| Xe3–Xe9 | 4.241 | 1 | 0.030 | 2.12 | 2.12 |
| Xe10–Xe5 | 4.283 | 1 | 0.027 | 2.14 | 2.14 |
| Xe5–Xe8 | 4.287 | 1 | 0.027 | 2.14 | 2.14 |
| Xe6–Xe8 | 4.287 | 1 | 0.027 | 2.14 | 2.14 |
| Xe10–Xe8 | 4.289 | 1 | 0.027 | 2.14 | 2.14 |
| Xe6–Xe8 | 4.299 | 1 | 0.026 | 2.15 | 2.15 |
| Xe10–Xe5 | 4.300 | 1 | 0.026 | 2.15 | 2.15 |
| Xe1–Xe7 | 4.320 | 1 | 0.026 | 2.16 | 2.16 |
| Xe3–Xe5 | 4.320 | 1 | 0.026 | 2.16 | 2.16 |
| Xe3–Xe5 | 4.332 | 1 | 0.025 | 2.17 | 2.17 |
| Xe10–Xe2 | 4.348 | 1 | 0.025 | 2.17 | 2.17 |

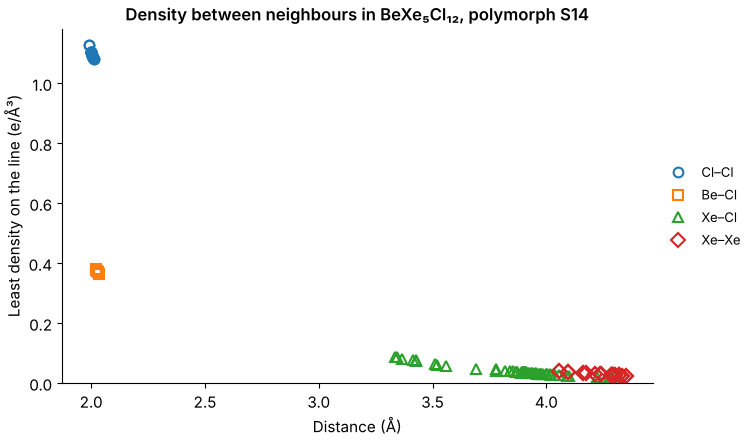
The least electron density on the straight line between each pair of neighbours, against their distance.

This is the density in e/Å³ along the densest contact of each pair of elements, against the share of the way from the first atom to the second.

| Share | Cl–Cl, 1.99 Å | Be–Cl, 2.02 Å | Xe–Cl, 3.34 Å | Xe–Xe, 4.06 Å |
| --- | --- | --- | --- | --- |
| 0.15 | 15.6 | 3.26 | 11.5 | 4.5 |
| 0.20 | 4.01 | 1.01 | 2.93 | 1.43 |
| 0.25 | 2.04 | 0.472 | 1.31 | 0.738 |
| 0.30 | 1.66 | 0.38 | 0.771 | 0.384 |
| 0.35 | 1.45 | 0.413 | 0.461 | 0.192 |
| 0.40 | 1.28 | 0.492 | 0.269 | 0.096 |
| 0.45 | 1.17 | 0.607 | 0.159 | 0.053 |
| 0.50 | 1.13 | 0.766 | 0.104 | 0.0407 |
| 0.55 | 1.16 | 0.98 | 0.088 | 0.0521 |
| 0.60 | 1.27 | 1.25 | 0.112 | 0.094 |
| 0.65 | 1.45 | 1.58 | 0.193 | 0.189 |
| 0.70 | 1.66 | 1.91 | 0.374 | 0.379 |
| 0.75 | 2.04 | 2.29 | 0.713 | 0.731 |
| 0.80 | 4.01 | 3.93 | 1.23 | 1.42 |
| 0.85 | 15.6 | 14.5 | 1.89 | 4.5 |

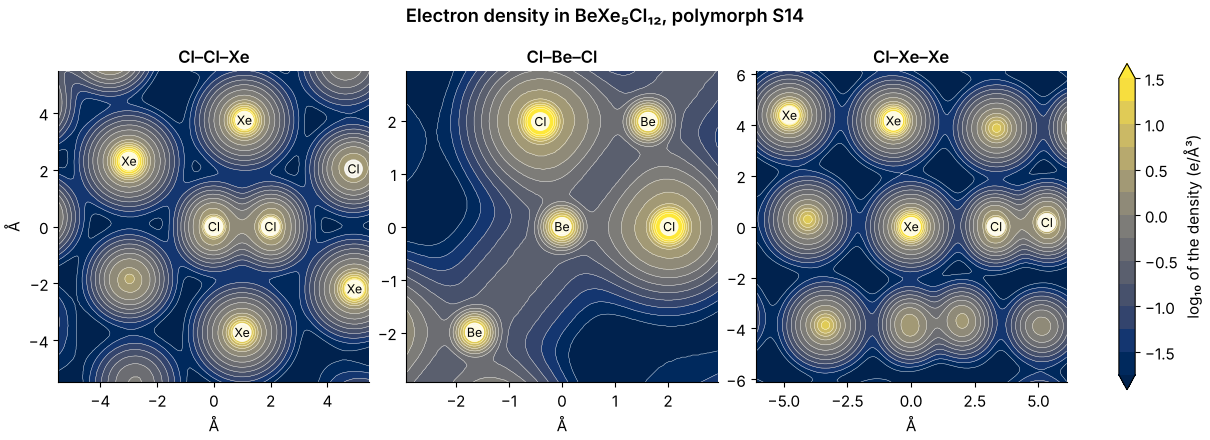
The density of all electrons in planes through Cl–Cl–Xe, Cl–Be–Cl and Cl–Xe–Xe, with contours a quarter of a decade apart. Atoms within 0.35 Å of a plane are labelled.

The electron localisation function, ELF, is near 1 where electrons pair, 0.5 in a uniform gas, and near 0 between closed shells. It was found from the smooth valence orbitals on a grid of 32×90×108 points, so it is only qualitative near a nucleus, and means nothing inside the cores. These are its values along the same lines.

| Share | Cl–Cl | Be–Cl | Xe–Cl | Xe–Xe |
| --- | --- | --- | --- | --- |
| 0.25 | 0.50 | 0.40 | 0.89 | 0.90 |
| 0.30 | 0.63 | 0.64 | 0.90 | 0.86 |
| 0.35 | 0.71 | 0.79 | 0.86 | 0.76 |
| 0.40 | 0.75 | 0.84 | 0.78 | 0.45 |
| 0.45 | 0.76 | 0.87 | 0.51 | 0.09 |
| 0.50 | 0.76 | 0.88 | 0.14 | 0.03 |
| 0.55 | 0.76 | 0.88 | 0.05 | 0.08 |
| 0.60 | 0.75 | 0.88 | 0.09 | 0.42 |
| 0.65 | 0.71 | 0.86 | 0.28 | 0.75 |
| 0.70 | 0.63 | 0.83 | 0.53 | 0.85 |
| 0.75 | 0.50 | 0.74 | 0.66 | 0.89 |

| Pair | Mean ELF where the density is least |
| --- | --- |
| Cl–Cl | 0.75 |
| Be–Cl | 0.64 |
| Xe–Cl | 0.02 |
| Xe–Xe | 0.02 |

Only the outer shell of Be counts in this ELF, which raises it beside that element even where a bond is ionic. A high value there doesn't show covalent bonding.

Its maxima above 0.6 that lie over 0.45 Å from every nucleus mark bonding pairs, lone pairs, or the closed outer shell of an anion or a cation. One this close to a heavy atom can lie inside its core. In a void with almost no density the function is unreliable. Those over 0.5 Å beyond the nearest atom's covalent radius aren't listed. This is the highest beside each site.

| Nearest site | ELF | Fractional position | Distance (Å) | Next nearest | Its distance (Å) |
| --- | --- | --- | --- | --- | --- |
| Cl7 | 0.94 | 0.688 0.444 0.019 | 0.78 | Cl8 | 2.30 |
| Cl8 | 0.94 | 0.312 0.578 0.944 | 0.75 | Cl7 | 2.27 |
| Cl13 | 0.94 | 0.719 0.789 0.370 | 0.78 | Cl12 | 2.27 |
| Cl5 | 0.94 | 0.531 0.956 0.426 | 0.76 | Cl6 | 2.25 |
| Cl10 | 0.94 | 0.188 0.344 0.065 | 0.78 | Cl15 | 2.30 |
| Cl12 | 0.94 | 0.188 0.867 0.361 | 0.76 | Cl13 | 2.30 |
| Cl9 | 0.94 | 0.062 0.133 0.880 | 0.78 | Cl11 | 2.32 |
| Cl14 | 0.94 | 0.844 0.678 0.889 | 0.79 | Cl16 | 2.28 |
| Cl11 | 0.94 | 0.062 0.000 0.796 | 0.80 | Cl9 | 2.30 |
| Cl23 | 0.94 | 0.594 0.200 0.750 | 0.74 | Cl24 | 2.27 |
| Cl18 | 0.94 | 0.562 0.778 0.176 | 0.76 | Cl17 | 2.27 |
| Cl22 | 0.93 | 0.188 0.244 0.315 | 0.77 | Cl21 | 2.27 |
| Cl16 | 0.93 | 0.156 0.789 0.833 | 0.78 | Cl14 | 2.30 |
| Cl6 | 0.93 | 0.375 0.056 0.528 | 0.77 | Cl5 | 2.26 |
| Cl21 | 0.93 | 0.812 0.156 0.352 | 0.78 | Cl22 | 2.32 |
| Cl20 | 0.93 | 0.094 0.856 0.565 | 0.77 | Cl19 | 2.31 |
| Cl17 | 0.93 | 0.281 0.711 0.315 | 0.74 | Cl18 | 2.28 |
| Cl15 | 0.93 | 0.781 0.267 0.111 | 0.80 | Cl10 | 2.31 |
| Cl24 | 0.93 | 0.250 0.356 0.704 | 0.78 | Cl23 | 2.30 |
| Cl19 | 0.93 | 0.938 0.678 0.648 | 0.77 | Cl20 | 2.31 |
| Cl2 | 0.91 | 0.875 0.489 0.602 | 0.76 | Be2 | 2.48 |
| Cl4 | 0.91 | 0.375 0.622 0.528 | 0.81 | Be2 | 2.51 |
| Cl3 | 0.91 | 0.938 0.511 0.361 | 0.74 | Be2 | 2.45 |
| Cl1 | 0.91 | 0.438 0.356 0.509 | 0.75 | Be2 | 2.38 |
| Xe2 | 0.91 | 0.500 0.922 0.648 | 0.97 | Cl5 | 3.13 |
| Xe3 | 0.91 | 0.469 0.078 0.296 | 0.94 | Cl21 | 3.11 |
| Xe7 | 0.91 | 0.531 0.500 0.722 | 0.93 | Cl2 | 3.31 |
| Xe4 | 0.90 | 0.000 0.178 0.620 | 0.94 | Cl24 | 3.13 |
| Xe6 | 0.90 | 0.438 0.500 0.213 | 0.93 | Xe8 | 3.36 |
| Xe5 | 0.90 | 0.031 0.922 0.065 | 0.96 | Xe10 | 3.55 |
| Xe9 | 0.90 | 0.406 0.222 0.972 | 0.96 | Xe1 | 3.27 |
| Xe1 | 0.90 | 0.938 0.389 0.824 | 0.94 | Cl24 | 3.33 |
| Xe10 | 0.90 | 0.500 0.811 0.954 | 0.94 | Xe8 | 3.51 |
| Xe8 | 0.90 | 0.000 0.633 0.139 | 0.96 | Cl18 | 3.44 |

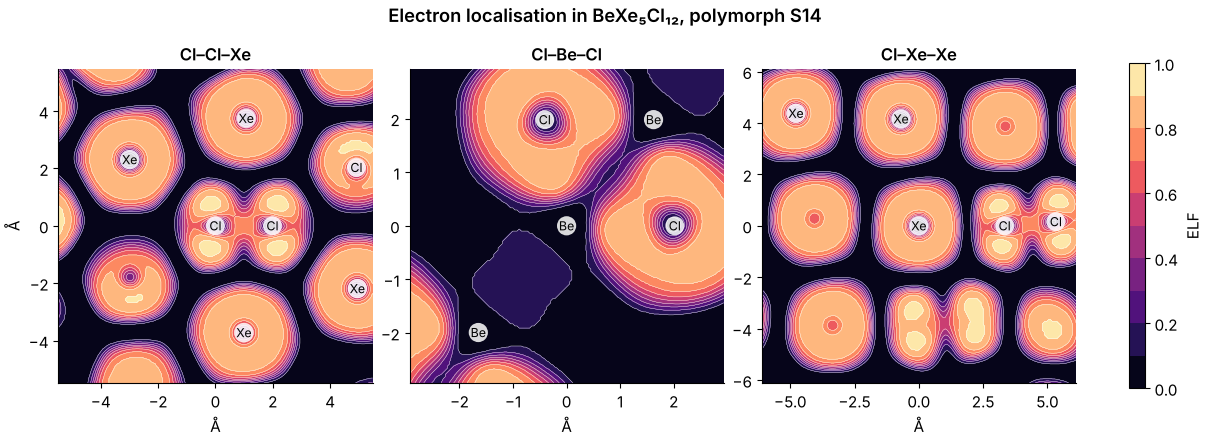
The electron localisation function of the valence electrons in planes through Cl–Cl–Xe, Cl–Be–Cl and Cl–Xe–Xe. Atoms within 0.35 Å of a plane are labelled, and values inside their cores mean nothing. Any specks or ragged edges where the density is low are numerical noise.

VASP averages an electron's electrostatic energy in the smooth density over a small sphere round each nucleus. Between atoms of one element, a lower energy tends to bind the core electrons more tightly. It isn't a core level, which also feels exchange and correlation, and the true shape of the atom's own shells inside its sphere. So calculated core levels can split by more or less. These are VASP's values in eV, with the atoms in order of atomic number.

```
 average (electrostatic) potential at core
       1 -41.1853       2 -41.1929       3-154.2017       4-154.2513       5-154.2807
       6-154.2259       7-155.0293       8-154.9532       9-155.2496      10-155.2350
      11-155.0421      12-154.9281      13-154.9033      14-154.9316      15-155.0344
      16-154.8080      17-154.8790      18-154.7616      19-154.7568      20-154.7920
      21-154.6361      22-154.6485      23-154.8526      24-154.8860      25-154.7573
      26-154.7169      27 -60.9235      28 -61.2213      29 -61.3323      30 -61.0708
      31 -61.1957      32 -61.1354      33 -61.0948      34 -60.8860      35 -61.1424
      36 -60.8682
```

| Site | Energy at the core (eV) | Below the element's mean (eV) | Madelung potential of the Bader charges (V) | Of the nominal charges (V) |
| --- | --- | --- | --- | --- |
| Be1 | -41.185 | 0.00 | -11.54 | -21.49 |
| Be2 | -41.193 | 0.00 | -11.54 | -21.24 |
| Xe1 | -60.923 | -0.16 | -0.32 | -4.16 |
| Xe2 | -61.221 | +0.13 | -0.72 | -15.83 |
| Xe3 | -61.332 | +0.25 | -0.55 | -13.18 |
| Xe4 | -61.071 | -0.02 | -0.46 | -16.58 |
| Xe5 | -61.196 | +0.11 | -0.29 | +4.21 |
| Xe6 | -61.135 | +0.05 | -0.48 | -11.39 |
| Xe7 | -61.095 | +0.01 | -0.65 | -14.12 |
| Xe8 | -60.886 | -0.20 | -0.29 | -0.82 |
| Xe9 | -61.142 | +0.06 | -0.27 | +3.94 |
| Xe10 | -60.868 | -0.22 | -0.25 | +3.42 |
| Cl1 | -154.202 | -0.58 | +12.77 | +9.96 |
| Cl2 | -154.251 | -0.53 | +12.61 | +9.33 |
| Cl3 | -154.281 | -0.50 | +12.57 | +7.63 |
| Cl4 | -154.226 | -0.56 | +12.55 | +1.74 |
| Cl5 | -155.029 | +0.25 | -0.55 | -16.40 |
| Cl6 | -154.953 | +0.17 | -0.24 | -9.77 |
| Cl7 | -155.250 | +0.47 | -0.24 | +7.13 |
| Cl8 | -155.235 | +0.45 | -0.30 | +6.37 |
| Cl9 | -155.042 | +0.26 | -0.15 | +13.24 |
| Cl10 | -154.928 | +0.15 | -0.20 | +5.85 |
| Cl11 | -154.903 | +0.12 | -0.19 | +8.48 |
| Cl12 | -154.932 | +0.15 | -0.28 | -10.09 |
| Cl13 | -155.034 | +0.25 | -0.30 | -15.68 |
| Cl14 | -154.808 | +0.03 | -0.26 | +3.99 |
| Cl15 | -154.879 | +0.10 | 0.00 | +7.35 |
| Cl16 | -154.762 | -0.02 | -0.16 | +4.04 |
| Cl17 | -154.757 | -0.02 | -0.06 | -0.42 |
| Cl18 | -154.792 | +0.01 | -0.10 | +6.91 |
| Cl19 | -154.636 | -0.15 | -0.18 | -8.63 |
| Cl20 | -154.649 | -0.13 | -0.55 | -14.90 |
| Cl21 | -154.853 | +0.07 | -0.32 | -6.27 |
| Cl22 | -154.886 | +0.10 | -0.20 | -2.77 |
| Cl23 | -154.757 | -0.02 | -0.33 | +5.32 |
| Cl24 | -154.717 | -0.06 | +0.05 | +3.20 |

The Madelung potentials are Ewald sums over point charges at the other nuclei. A higher one binds electrons more tightly, but it leaves out the atom's own charge and the shapes of its neighbours, so it need not follow small shifts. Their energy, E = ½ Σ qV, is -1.14 eV per atom with the Bader charges and -3.20 with the nominal ones.

## Powder patterns and thermal motion of polymorph S14

DFT here is VASP in r²SCAN+rVV10.

The phonons here are calculated in the learned interatomic potential that was used for the structure search.

A powder pattern is how a laboratory would recognise the phase. The lines' places follow from the cell by Bragg's law, λ = 2d sin θ, and their strengths from the structure factor F = Σ f·exp(−2π² g·U·g)·exp(2πi g·r), summed over the atoms. Here g is the reciprocal vector of length 1/d, r an atom's place, U its tensor of mean square displacements, and f its scattering strength. For X-rays f starts at the atomic number and falls with sin θ/λ, and for neutrons it's a fixed length, which doesn't grow with the atomic number. Both come from standard tables for neutral, natural atoms. The wavelength is set to λ = 1.5406 Å (copper Kα₁) throughout.

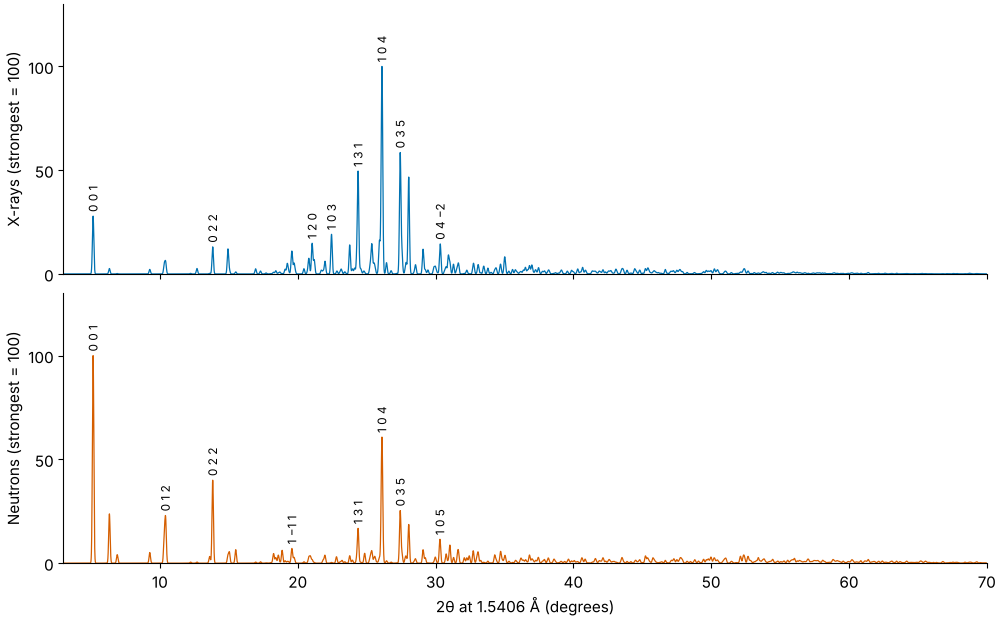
The calculated powder pattern of S14, for X-rays (top) and neutrons (bottom). Lines are given a full width of 0.12°, and some strong peaks are labelled, in the conventional cell of S14, by the reflection that adds the most at their top.

### Polymorph S14

DFT's static cell, in P1, has a = 5.147, b = 14.609 and c = 17.984 Å, with α = 72.8°, β = 85.0° and γ = 86.1°. No thermal expansion could be calculated for it, so that cell is used, and a warm sample's lines would shift.

#### Thermal motion

An atom of mass m has U = Σ E·e·e*/(m·ω²), averaged over the mesh's wave vectors and summed over the branches, where E is a mode's energy with its zero-point part and e the atom's part of its eigenvector. These come from the learned potential's harmonic phonons, on a mesh of 16×6×4. A finite mesh misses a little of the longest waves' motion. At 300 K the distinct sites have the following, in Å², with B = 8π²U for the mean.

| Element and Wyckoff letter | x | y | z | Least U | Middle | Greatest | Mean U | B |
| --- | --- | --- | --- | --- | --- | --- | --- | --- |
| Be a | 0.1623 | 0.5016 | 0.4801 | 0.0279 | 0.0651 | 0.0805 | 0.0578 | 4.57 |
| Be a | 0.6598 | 0.5008 | 0.4809 | 0.0280 | 0.0674 | 0.0787 | 0.0580 | 4.58 |
| Cl a | 0.4330 | 0.3970 | 0.4730 | 0.0409 | 0.0609 | 0.1036 | 0.0685 | 5.41 |
| Cl a | 0.8927 | 0.4622 | 0.5715 | 0.0394 | 0.0604 | 0.1055 | 0.0684 | 5.40 |
| Cl a | 0.9308 | 0.5394 | 0.3892 | 0.0391 | 0.0598 | 0.1105 | 0.0698 | 5.51 |
| Cl a | 0.3903 | 0.6058 | 0.4882 | 0.0415 | 0.0605 | 0.0993 | 0.0671 | 5.30 |
| Cl a | 0.5463 | 0.9458 | 0.4691 | 0.0960 | 0.1068 | 0.8666 | 0.3565 | 28.14 |
| Cl a | 0.3375 | 0.0594 | 0.4867 | 0.0733 | 0.1645 | 0.3539 | 0.1972 | 15.57 |
| Cl a | 0.5944 | 0.4842 | 0.0291 | 0.0758 | 0.1423 | 0.1991 | 0.1391 | 10.98 |
| Cl a | 0.4123 | 0.5442 | 0.9321 | 0.0758 | 0.1440 | 0.2270 | 0.1489 | 11.76 |
| Cl a | 0.9543 | 0.1089 | 0.8651 | 0.1070 | 0.1458 | 0.2539 | 0.1689 | 13.34 |
| Cl a | 0.1588 | 0.3452 | 0.1082 | 0.0956 | 0.1279 | 0.1921 | 0.1385 | 10.94 |
| Cl a | 0.1444 | 0.0468 | 0.7897 | 0.1039 | 0.1527 | 0.4539 | 0.2368 | 18.70 |
| Cl a | 0.0559 | 0.8879 | 0.3460 | 0.1263 | 0.1507 | 0.1973 | 0.1581 | 12.48 |
| Cl a | 0.8042 | 0.7885 | 0.4039 | 0.1058 | 0.1555 | 0.2439 | 0.1684 | 13.30 |
| Cl a | 0.8597 | 0.6732 | 0.8462 | 0.1042 | 0.1298 | 0.2256 | 0.1532 | 12.10 |
| Cl a | 0.8758 | 0.2511 | 0.1464 | 0.0909 | 0.1468 | 0.2055 | 0.1477 | 11.67 |
| Cl a | 0.1458 | 0.7645 | 0.8004 | 0.0999 | 0.1254 | 0.4928 | 0.2394 | 18.90 |
| Cl a | 0.3036 | 0.6945 | 0.2795 | 0.0641 | 0.1369 | 0.1438 | 0.1149 | 9.07 |
| Cl a | 0.5809 | 0.7801 | 0.2165 | 0.0729 | 0.1570 | 0.5433 | 0.2578 | 20.35 |
| Cl a | 0.8673 | 0.7166 | 0.6162 | 0.1144 | 0.1505 | 0.2149 | 0.1599 | 12.63 |
| Cl a | 0.1522 | 0.8059 | 0.5632 | 0.0939 | 0.1591 | 0.1930 | 0.1487 | 11.74 |
| Cl a | 0.7856 | 0.1985 | 0.3695 | 0.0941 | 0.1143 | 0.3928 | 0.2004 | 15.82 |
| Cl a | 0.1021 | 0.2766 | 0.3350 | 0.0916 | 0.1447 | 0.2076 | 0.1480 | 11.68 |
| Cl a | 0.5669 | 0.2446 | 0.7616 | 0.0795 | 0.1264 | 0.3155 | 0.1738 | 13.72 |
| Cl a | 0.2942 | 0.3116 | 0.6889 | 0.0793 | 0.1264 | 0.1876 | 0.1311 | 10.35 |
| Xe a | 0.9645 | 0.3730 | 0.8778 | 0.0881 | 0.1450 | 0.2547 | 0.1626 | 12.84 |
| Xe a | 0.5815 | 0.9286 | 0.6926 | 0.1196 | 0.1344 | 0.2625 | 0.1722 | 13.59 |
| Xe a | 0.4406 | 0.0685 | 0.2479 | 0.1145 | 0.1213 | 0.2222 | 0.1527 | 12.05 |
| Xe a | 0.9077 | 0.1909 | 0.5753 | 0.0845 | 0.1319 | 0.1816 | 0.1326 | 10.47 |
| Xe a | 0.0051 | 0.9400 | 0.1121 | 0.1079 | 0.1376 | 0.2452 | 0.1635 | 12.91 |
| Xe a | 0.5523 | 0.4527 | 0.2411 | 0.0742 | 0.1101 | 0.1802 | 0.1215 | 9.59 |
| Xe a | 0.4357 | 0.5575 | 0.7186 | 0.0822 | 0.1578 | 0.1889 | 0.1430 | 11.29 |
| Xe a | 0.0623 | 0.6570 | 0.0854 | 0.1142 | 0.1655 | 0.1892 | 0.1563 | 12.34 |
| Xe a | 0.4777 | 0.1610 | 0.0005 | 0.1021 | 0.1427 | 0.3041 | 0.1830 | 14.45 |
| Xe a | 0.5726 | 0.8714 | 0.9442 | 0.1347 | 0.2028 | 0.2321 | 0.1898 | 14.99 |

| T (K) | Mean U of Be | Mean U of Cl | Mean U of Xe |
| --- | --- | --- | --- |
| 0 | 0.0063 | 0.0091 | 0.0056 |
| 100 | 0.0216 | 0.0545 | 0.0528 |
| 200 | 0.0395 | 0.1076 | 0.1052 |
| 300 | 0.0579 | 0.1609 | 0.1577 |
| 400 | 0.0765 | 0.2143 | 0.2102 |
| 600 | 0.1139 | 0.3212 | 0.3153 |
| 900 | 0.1702 | 0.4816 | 0.4729 |

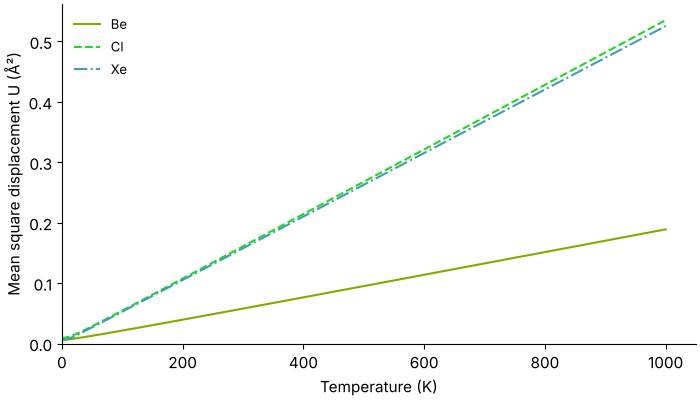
The harmonic mean square displacement along one direction in S14, averaged over directions and over each element's atoms. What remains at 0 K is zero-point motion.

#### The strongest X-ray line, worked through

For 1 0 4, d = 3.4070 Å, so 2θ = 26.13° and sin θ/λ = 0.1468 per Å. Each element's sum is over its atoms in the calculated cell of 36, and holds their phases and thermal factors.

| Element | f (electrons) | Sum, real part | Imaginary part |
| --- | --- | --- | --- |
| Be | 2.50 | 0.002 | −0.002 |
| Cl | 13.70 | −8.599 | 8.314 |
| Xe | 46.82 | −5.254 | 3.780 |

Adding f times each sum gives |F| = 465.8 electrons. The line's strength is |F|² times the number of equivalent reflections, 2, times the Lorentz and polarisation factor (1 + cos²2θ)/(sin²θ·cos θ) = 36.3. Neutrons have the same form without the factor 1 + cos²2θ.

#### Lines

From 2θ = 3.1° to 70°, 215 distinct reflections reach 1% of the strongest for X-rays or for neutrons. These are the 150 strongest. Reflections that overlap are listed apart.

| h k l | d (Å) | 2θ (°) | Equivalents | X-ray F (electrons) | X-ray strength (strongest = 100) | Neutron F (fm) | Neutron strength (strongest = 100) |
| --- | --- | --- | --- | --- | --- | --- | --- |
| 0 0 1 | 17.1353 | 5.15 | 2 | 62.1 | 48.4 | 49.7 | 100.0 |
| 0 1 0 | 13.9405 | 6.34 | 2 | 23.4 | 4.5 | 29.7 | 23.7 |
| 0 1 1 | 12.7942 | 6.90 | 2 | 7.1 | 0.4 | 13.5 | 4.1 |
| 0 1 −1 | 9.5373 | 9.27 | 2 | 31.3 | 3.8 | 20.2 | 5.1 |
| 0 0 2 | 8.5676 | 10.32 | 2 | 50.3 | 7.8 | 35.9 | 13.1 |
| 0 1 2 | 8.4868 | 10.42 | 2 | 56.3 | 9.6 | 45.3 | 20.4 |
| 0 2 0 | 6.9703 | 12.69 | 2 | 47.3 | 4.6 | 9.0 | 0.5 |
| 0 1 −2 | 6.5021 | 13.61 | 2 | 17.0 | 0.5 | 23.4 | 3.2 |
| 0 2 2 | 6.3971 | 13.83 | 2 | 115.0 | 22.7 | 83.9 | 40.0 |
| 0 1 3 | 5.9265 | 14.94 | 2 | 118.6 | 20.6 | 26.7 | 3.5 |
| 0 2 −1 | 5.8851 | 15.04 | 2 | 44.8 | 2.9 | 32.4 | 5.1 |
| 0 0 3 | 5.7118 | 15.50 | 2 | 35.7 | 1.7 | 37.9 | 6.5 |
| 0 2 3 | 5.2285 | 16.94 | 2 | 61.6 | 4.3 | 11.9 | 0.5 |
| 1 0 0 | 5.1225 | 17.30 | 2 | 47.5 | 2.5 | 13.5 | 0.7 |
| 0 3 1 | 4.8570 | 18.25 | 2 | 36.9 | 1.3 | 37.0 | 4.5 |
| 0 1 −3 | 4.8154 | 18.41 | 2 | 45.9 | 2.0 | 27.3 | 2.4 |
| 0 2 −2 | 4.7686 | 18.59 | 2 | 27.8 | 0.7 | 34.8 | 3.8 |
| 0 3 2 | 4.6995 | 18.87 | 2 | 20.7 | 0.4 | 44.8 | 6.2 |
| 0 3 0 | 4.6468 | 19.08 | 2 | 66.5 | 3.9 | 19.6 | 1.2 |
| −1 1 1 | 4.6089 | 19.24 | 2 | 98.4 | 8.4 | 15.6 | 0.7 |
| 1 1 2 | 4.5872 | 19.33 | 2 | 49.0 | 2.1 | 14.2 | 0.6 |
| 1 0 2 | 4.5404 | 19.54 | 2 | 71.6 | 4.3 | 19.0 | 1.0 |
| 1 −1 1 | 4.5297 | 19.58 | 2 | 137.9 | 16.0 | 47.0 | 6.3 |
| 1 1 −1 | 4.4960 | 19.73 | 2 | 100.1 | 8.3 | 30.5 | 2.6 |
| 0 1 4 | 4.4780 | 19.81 | 2 | 52.5 | 2.3 | 10.6 | 0.3 |
| 1 2 1 | 4.3392 | 20.45 | 2 | 75.6 | 4.4 | 15.8 | 0.7 |
| 0 0 4 | 4.2838 | 20.72 | 2 | 50.6 | 1.9 | 9.5 | 0.2 |
| 1 0 −2 | 4.2656 | 20.81 | 2 | 107.6 | 8.6 | 6.8 | 0.1 |
| 0 3 3 | 4.2647 | 20.81 | 2 | 74.3 | 4.1 | 32.7 | 2.7 |
| 0 2 4 | 4.2434 | 20.92 | 2 | 16.9 | 0.2 | 35.1 | 3.1 |
| 1 2 0 | 4.2182 | 21.04 | 2 | 184.2 | 24.6 | 25.4 | 1.6 |
| 1 2 2 | 4.1948 | 21.16 | 2 | 50.4 | 1.8 | 7.8 | 0.2 |
| 0 3 −1 | 4.1869 | 21.20 | 2 | 119.5 | 10.2 | 9.8 | 0.2 |
| 1 −1 2 | 4.0899 | 21.71 | 2 | 67.6 | 3.1 | 0.7 | 0.0 |
| 1 1 3 | 4.0657 | 21.84 | 2 | 60.9 | 2.5 | 25.2 | 1.5 |
| 1 −2 0 | 4.0428 | 21.97 | 2 | 84.0 | 4.7 | 36.6 | 3.1 |
| −1 2 1 | 4.0384 | 21.99 | 2 | 96.9 | 6.2 | 18.7 | 0.8 |
| 1 1 −2 | 3.9608 | 22.43 | 2 | 127.5 | 10.3 | 9.0 | 0.2 |
| 1 0 3 | 3.9552 | 22.46 | 2 | 195.6 | 24.2 | 9.3 | 0.2 |
| 0 2 −3 | 3.8958 | 22.81 | 2 | 11.4 | 0.1 | 36.1 | 2.8 |
| 1 2 −1 | 3.8894 | 22.85 | 2 | 62.7 | 2.4 | 13.5 | 0.4 |
| 1 −2 1 | 3.8388 | 23.15 | 2 | 77.6 | 3.6 | 13.2 | 0.4 |
| 0 1 −4 | 3.7957 | 23.42 | 2 | 55.7 | 1.8 | 18.1 | 0.7 |
| 0 3 4 | 3.7399 | 23.77 | 2 | 207.8 | 24.3 | 42.6 | 3.6 |
| −1 1 3 | 3.7097 | 23.97 | 2 | 86.9 | 4.2 | 27.4 | 1.5 |
| 1 0 −3 | 3.6861 | 24.12 | 2 | 93.6 | 4.8 | 7.6 | 0.1 |
| 0 3 −2 | 3.6615 | 24.29 | 2 | 156.5 | 13.2 | 36.7 | 2.5 |
| 1 3 1 | 3.6478 | 24.38 | 2 | 395.3 | 83.4 | 93.1 | 16.2 |
| 0 4 1 | 3.6282 | 24.52 | 2 | 69.0 | 2.5 | 10.9 | 0.2 |
| 1 3 2 | 3.6172 | 24.59 | 2 | 69.9 | 2.6 | 11.0 | 0.2 |
| 1 −1 3 | 3.5888 | 24.79 | 2 | 64.3 | 2.1 | 14.7 | 0.4 |
| 0 1 5 | 3.5788 | 24.86 | 2 | 39.0 | 0.8 | 50.4 | 4.6 |
| 1 1 4 | 3.5293 | 25.21 | 2 | 59.7 | 1.8 | 21.7 | 0.8 |
| 1 3 0 | 3.5205 | 25.28 | 2 | 119.0 | 7.0 | 41.2 | 3.0 |
| 0 2 5 | 3.5071 | 25.38 | 2 | 201.1 | 19.8 | 55.5 | 5.3 |
| 1 −2 2 | 3.5061 | 25.38 | 2 | 92.2 | 4.2 | 9.3 | 0.1 |
| −1 2 3 | 3.4918 | 25.49 | 2 | 77.9 | 2.9 | 4.2 | 0.0 |
| 0 4 0 | 3.4851 | 25.54 | 2 | 111.5 | 6.0 | 34.2 | 2.0 |
| 1 2 −2 | 3.4748 | 25.62 | 2 | 91.0 | 4.0 | 37.0 | 2.3 |
| 1 3 3 | 3.4398 | 25.88 | 2 | 71.9 | 2.4 | 16.5 | 0.5 |
| 1 2 4 | 3.4360 | 25.91 | 2 | 91.5 | 3.9 | 3.7 | 0.0 |
| 1 1 −3 | 3.4335 | 25.93 | 2 | 205.9 | 19.9 | 34.4 | 2.0 |
| 0 0 5 | 3.4271 | 25.98 | 2 | 89.1 | 3.7 | 17.0 | 0.5 |
| −1 3 1 | 3.4130 | 26.09 | 2 | 448.2 | 92.9 | 140.4 | 32.5 |
| 1 0 4 | 3.4070 | 26.13 | 2 | 465.8 | 100.0 | 146.1 | 35.0 |
| 1 −3 0 | 3.3680 | 26.44 | 2 | 145.0 | 9.4 | 26.6 | 1.1 |
| −1 3 2 | 3.3269 | 26.78 | 2 | 78.8 | 2.7 | 18.0 | 0.5 |
| 0 2 −4 | 3.2510 | 27.41 | 2 | 250.0 | 26.0 | 61.3 | 5.6 |
| 0 3 5 | 3.2475 | 27.44 | 2 | 432.3 | 77.7 | 116.2 | 20.2 |
| 0 4 −1 | 3.2358 | 27.54 | 2 | 142.1 | 8.3 | 30.0 | 1.3 |
| −1 1 4 | 3.2330 | 27.57 | 2 | 154.9 | 9.9 | 45.6 | 3.1 |
| 1 −3 1 | 3.2062 | 27.80 | 2 | 81.1 | 2.7 | 36.2 | 1.9 |
| 0 4 4 | 3.1985 | 27.87 | 2 | 144.0 | 8.3 | 40.8 | 2.4 |
| 0 3 −3 | 3.1791 | 28.04 | 2 | 307.1 | 37.4 | 67.2 | 6.5 |
| 1 0 −4 | 3.1774 | 28.06 | 2 | 332.1 | 43.7 | 92.5 | 12.3 |
| 1 3 4 | 3.1715 | 28.11 | 2 | 65.1 | 1.7 | 8.0 | 0.1 |
| 1 −1 4 | 3.1263 | 28.53 | 2 | 79.0 | 2.4 | 33.3 | 1.5 |
| 0 1 −5 | 3.1234 | 28.56 | 2 | 118.9 | 5.4 | 5.7 | 0.0 |
| 1 4 2 | 3.0669 | 29.09 | 2 | 220.1 | 17.8 | 55.4 | 4.1 |
| 1 2 −3 | 3.0665 | 29.10 | 2 | 86.2 | 2.7 | 41.6 | 2.3 |
| 1 4 1 | 3.0502 | 29.26 | 2 | 97.9 | 3.5 | 43.9 | 2.6 |
| 1 2 5 | 3.0309 | 29.45 | 2 | 96.3 | 3.3 | 8.6 | 0.1 |
| 1 4 3 | 2.9886 | 29.87 | 2 | 117.4 | 4.8 | 16.7 | 0.4 |
| 1 1 −4 | 2.9785 | 29.98 | 2 | 119.9 | 5.0 | 45.2 | 2.6 |
| 1 0 5 | 2.9464 | 30.31 | 2 | 145.0 | 7.1 | 84.3 | 8.8 |
| 1 4 0 | 2.9430 | 30.35 | 2 | 127.8 | 5.5 | 44.0 | 2.4 |
| 0 4 −2 | 2.9425 | 30.35 | 2 | 204.6 | 14.0 | 27.2 | 0.9 |
| 0 5 2 | 2.9131 | 30.67 | 2 | 90.6 | 2.7 | 12.9 | 0.2 |
| 0 4 5 | 2.9034 | 30.77 | 2 | 131.2 | 5.6 | 60.5 | 4.4 |
| −1 3 4 | 2.8893 | 30.92 | 2 | 118.0 | 4.5 | 19.5 | 0.5 |
| 0 5 1 | 2.8887 | 30.93 | 2 | 180.8 | 10.5 | 23.8 | 0.7 |
| −1 4 1 | 2.8787 | 31.04 | 2 | 168.5 | 9.1 | 85.1 | 8.6 |
| 0 0 6 | 2.8559 | 31.30 | 2 | 122.4 | 4.7 | 4.6 | 0.0 |
| −1 4 2 | 2.8545 | 31.31 | 2 | 88.3 | 2.4 | 46.8 | 2.5 |
| 1 4 4 | 2.8350 | 31.53 | 2 | 99.3 | 3.0 | 10.9 | 0.1 |
| 0 3 6 | 2.8289 | 31.60 | 2 | 94.7 | 2.8 | 56.3 | 3.6 |
| 1 −4 0 | 2.8237 | 31.66 | 2 | 99.6 | 3.0 | 54.4 | 3.4 |
| −1 1 5 | 2.8228 | 31.67 | 2 | 124.6 | 4.7 | 28.2 | 0.9 |
| 1 −2 4 | 2.7868 | 32.09 | 2 | 21.1 | 0.1 | 40.2 | 1.8 |
| −1 4 3 | 2.7566 | 32.45 | 2 | 15.2 | 0.1 | 51.0 | 2.8 |
| 1 −1 5 | 2.7339 | 32.73 | 2 | 148.9 | 6.3 | 71.9 | 5.5 |
| 0 5 4 | 2.7289 | 32.79 | 2 | 124.0 | 4.4 | 28.2 | 0.8 |
| 1 −3 3 | 2.7121 | 33.00 | 2 | 43.0 | 0.5 | 51.4 | 2.8 |
| 1 2 −4 | 2.7048 | 33.09 | 2 | 161.9 | 7.3 | 65.9 | 4.6 |
| 1 2 6 | 2.6743 | 33.48 | 2 | 137.7 | 5.1 | 18.3 | 0.3 |
| 1 1 6 | 2.6699 | 33.54 | 2 | 91.7 | 2.3 | 11.6 | 0.1 |
| 0 1 −6 | 2.6499 | 33.80 | 2 | 130.7 | 4.5 | 21.7 | 0.5 |
| 1 5 2 | 2.6127 | 34.30 | 2 | 95.9 | 2.4 | 56.7 | 3.2 |
| −1 4 4 | 2.6057 | 34.39 | 2 | 109.2 | 3.0 | 16.5 | 0.3 |
| 1 1 −5 | 2.6044 | 34.41 | 2 | 82.9 | 1.8 | 35.4 | 1.2 |
| 1 5 3 | 2.5846 | 34.68 | 2 | 98.1 | 2.4 | 32.9 | 1.0 |
| 1 5 1 | 2.5811 | 34.73 | 2 | 156.5 | 6.1 | 70.6 | 4.8 |
| 2 0 0 | 2.5613 | 35.01 | 2 | 185.1 | 8.4 | 26.5 | 0.7 |
| 2 0 1 | 2.5597 | 35.03 | 2 | 97.1 | 2.3 | 26.1 | 0.6 |
| 2 1 1 | 2.5580 | 35.05 | 2 | 135.2 | 4.5 | 35.7 | 1.2 |
| 2 1 2 | 2.5207 | 35.59 | 2 | 125.4 | 3.7 | 20.2 | 0.4 |
| 2 0 −1 | 2.5073 | 35.78 | 2 | 117.8 | 3.3 | 32.8 | 1.0 |
| 1 −2 5 | 2.4793 | 36.20 | 2 | 37.3 | 0.3 | 42.8 | 1.6 |
| 2 2 2 | 2.4585 | 36.52 | 2 | 141.2 | 4.5 | 27.4 | 0.7 |
| 0 0 7 | 2.4479 | 36.68 | 2 | 113.1 | 2.8 | 11.4 | 0.1 |
| 2 2 0 | 2.4395 | 36.81 | 2 | 173.3 | 6.6 | 66.4 | 3.8 |
| 0 6 2 | 2.4285 | 36.99 | 2 | 178.0 | 6.9 | 41.7 | 1.5 |
| 1 2 −5 | 2.3985 | 37.47 | 2 | 102.4 | 2.2 | 52.4 | 2.3 |
| 0 6 1 | 2.3974 | 37.48 | 2 | 114.3 | 2.8 | 8.0 | 0.1 |
| 0 1 −7 | 2.2994 | 39.14 | 2 | 121.6 | 2.8 | 19.1 | 0.3 |
| −2 1 3 | 2.2758 | 39.57 | 2 | 96.7 | 1.8 | 13.2 | 0.1 |
| 0 5 −3 | 2.2592 | 39.87 | 2 | 126.6 | 3.0 | 37.1 | 1.0 |
| 0 6 5 | 2.2524 | 40.00 | 2 | 98.7 | 1.8 | 13.3 | 0.1 |
| 1 5 6 | 2.2350 | 40.32 | 2 | 149.8 | 4.0 | 30.6 | 0.7 |
| 2 3 4 | 2.2164 | 40.67 | 2 | 102.9 | 1.9 | 21.1 | 0.3 |
| 0 0 8 | 2.1419 | 42.16 | 2 | 126.7 | 2.6 | 39.9 | 1.1 |
| 2 3 5 | 2.1145 | 42.73 | 2 | 119.3 | 2.3 | 19.9 | 0.3 |
| 1 3 8 | 2.0982 | 43.08 | 2 | 134.9 | 2.8 | 22.5 | 0.3 |
| 0 7 3 | 2.0784 | 43.51 | 2 | 120.8 | 2.2 | 35.8 | 0.8 |
| 1 5 −3 | 2.0732 | 43.62 | 2 | 133.3 | 2.7 | 14.4 | 0.1 |
| 1 −5 3 | 2.0610 | 43.89 | 2 | 123.6 | 2.3 | 27.4 | 0.5 |
| 1 6 6 | 2.0375 | 44.43 | 2 | 130.4 | 2.5 | 11.9 | 0.1 |
| 2 −3 3 | 2.0033 | 45.23 | 2 | 148.3 | 3.1 | 54.8 | 1.8 |
| −1 6 5 | 1.9970 | 45.38 | 2 | 133.0 | 2.4 | 41.8 | 1.0 |
| −1 1 8 | 1.9771 | 45.86 | 2 | 114.9 | 1.8 | 22.4 | 0.3 |
| 2 4 −2 | 1.9447 | 46.67 | 2 | 166.8 | 3.6 | 45.1 | 1.2 |
| 1 2 9 | 1.9118 | 47.52 | 2 | 127.6 | 2.0 | 49.1 | 1.3 |
| 2 5 6 | 1.8300 | 49.79 | 2 | 95.3 | 1.0 | 56.9 | 1.6 |
| 1 7 −1 | 1.8148 | 50.23 | 2 | 145.8 | 2.3 | 30.6 | 0.5 |
| 1 4 −6 | 1.8067 | 50.47 | 2 | 131.2 | 1.9 | 29.2 | 0.4 |
| 2 5 −2 | 1.7871 | 51.07 | 2 | 72.7 | 0.6 | 62.7 | 1.9 |
| 2 −4 4 | 1.7530 | 52.13 | 2 | 93.9 | 0.9 | 74.4 | 2.6 |
| 1 3 10 | 1.7359 | 52.69 | 2 | 111.3 | 1.2 | 60.8 | 1.7 |
| 0 2 −9 | 1.7139 | 53.41 | 2 | 83.8 | 0.7 | 60.2 | 1.6 |
| 2 5 −3 | 1.7011 | 53.85 | 2 | 79.2 | 0.6 | 61.8 | 1.7 |

### Limits

As a test, six supercells were drawn from the harmonic phonons' own distribution of displacements, with zero-point motion. This is the rms force that the harmonic constants miss in them, as a share of the whole, at the first of 100, 300 and 600 K where it passes 40%. The test's supercell is smaller than the phonons', and has harmonic constants of its own. A large share need not shift an element's mean frequency much.

| T (K) | All atoms of S14 | Be | Cl | Xe |
| --- | --- | --- | --- | --- |
| 100 | 65% | 26% | 68% | 49% |

Texture, absorption, anomalous scattering and diffuse scattering are left out. The peaks' angles have no error bar, since the learned potential's relaxed structure is too far from DFT's for their lines to be compared. No thermal expansion could be calculated for S14, so its cell is the static one, and a warm sample's lines would shift. For these phonons DFT's structure of S14 was relaxed afresh in the learned potential, which changed it by 2.8% in volume and up to 0.43 Å in an atom's place. Only the thermal motion and expansion come from the result, which can differ from the search's structure too. In S14 65% of the rms force at 100 K isn't harmonic, so its values at that temperature and above are rough. No separate long-range electric term is added to the phonons, so the splitting of longitudinal from transverse optical modes is missing at Γ and rough near it.

## Local structure and the atoms' vibrations of polymorph S14

The phonons here are calculated in the learned interatomic potential that was used for the structure search.

Total scattering and X-ray absorption fine structure see distances between atoms, blurred by vibration. Neighbours tend to move together, so the blur is less than their separate motions would give. For two atoms joined by the unit vector d, the mean square relative displacement is σ² = d·U₁·d + d·U₂·d − 2⟨(d·u₁)(d·u₂)⟩, where U is an atom's own mean square displacement and the last term is summed over all the phonons with their phases.

### Polymorph S14

The phonons are the learned potential's, from a supercell of 1224 atoms and a mesh of 16×6×4 wave vectors. Distances are those of its static structure, with no thermal expansion.

#### Near contacts

Each row is a set of contacts that symmetry makes equal, in the first shell of its two elements. Two elements are listed if their shortest distance is within 1.25 times the larger of their nearest-neighbour distances. A shell ends at the widest gap in their distances that begins within 1.35 times the shortest. σ² is in Å². The last column is the share of the two atoms' separate motion at 300 K that their moving together removes.

| Pair | Length (Å) | In the primitive cell | σ² at 20 K | σ² at 100 K | σ² at 200 K | σ² at 300 K | σ² at 450 K | σ² at 600 K | Correlation |
| --- | --- | --- | --- | --- | --- | --- | --- | --- | --- |
| Be–Cl | 2.012 | 1 | 0.0043 | 0.0044 | 0.0047 | 0.0053 | 0.0066 | 0.0082 | 95% |
| Be–Cl | 2.013 | 1 | 0.0044 | 0.0044 | 0.0047 | 0.0053 | 0.0067 | 0.0083 | 95% |
| Be–Cl | 2.015 | 1 | 0.0044 | 0.0044 | 0.0047 | 0.0054 | 0.0067 | 0.0083 | 95% |
| Be–Cl | 2.016 | 1 | 0.0044 | 0.0044 | 0.0047 | 0.0054 | 0.0068 | 0.0083 | 95% |
| Be–Cl | 2.018 | 1 | 0.0044 | 0.0045 | 0.0048 | 0.0055 | 0.0069 | 0.0085 | 95% |
| Be–Cl | 2.019 | 1 | 0.0044 | 0.0044 | 0.0048 | 0.0054 | 0.0068 | 0.0085 | 95% |
| Be–Cl | 2.019 | 1 | 0.0044 | 0.0045 | 0.0048 | 0.0055 | 0.0069 | 0.0085 | 95% |
| Be–Cl | 2.020 | 1 | 0.0044 | 0.0045 | 0.0048 | 0.0055 | 0.0069 | 0.0085 | 95% |
| Cl–Cl | 1.988 | 1 | 0.0017 | 0.0017 | 0.0018 | 0.0020 | 0.0024 | 0.0029 | 99% |
| Cl–Cl | 1.989 | 1 | 0.0017 | 0.0017 | 0.0018 | 0.0020 | 0.0024 | 0.0029 | 99% |
| Cl–Cl | 1.990 | 1 | 0.0017 | 0.0017 | 0.0018 | 0.0020 | 0.0024 | 0.0029 | 99% |
| Cl–Cl | 1.990 | 1 | 0.0017 | 0.0017 | 0.0018 | 0.0020 | 0.0024 | 0.0029 | 99% |
| Cl–Cl | 1.991 | 1 | 0.0017 | 0.0017 | 0.0018 | 0.0020 | 0.0024 | 0.0030 | 99% |
| Cl–Cl | 1.991 | 1 | 0.0017 | 0.0017 | 0.0018 | 0.0020 | 0.0024 | 0.0030 | 99% |
| Cl–Cl | 1.992 | 1 | 0.0017 | 0.0017 | 0.0018 | 0.0020 | 0.0024 | 0.0030 | 99% |
| Cl–Cl | 1.992 | 1 | 0.0017 | 0.0017 | 0.0018 | 0.0020 | 0.0024 | 0.0030 | 99% |
| Cl–Cl | 1.993 | 1 | 0.0017 | 0.0017 | 0.0018 | 0.0020 | 0.0025 | 0.0030 | 99% |
| Cl–Cl | 1.993 | 1 | 0.0017 | 0.0017 | 0.0018 | 0.0020 | 0.0025 | 0.0030 | 99% |
| Xe–Cl | 3.506 | 1 | 0.0084 | 0.0235 | 0.0453 | 0.0675 | 0.1008 | 0.1343 | 80% |
| Xe–Cl | 3.514 | 1 | 0.0087 | 0.0247 | 0.0477 | 0.0709 | 0.1060 | 0.1412 | 74% |
| Xe–Cl | 3.539 | 1 | 0.0100 | 0.0307 | 0.0596 | 0.0889 | 0.1330 | 0.1771 | 72% |
| Xe–Cl | 3.549 | 1 | 0.0133 | 0.0465 | 0.0912 | 0.1363 | 0.2041 | 0.2719 | 55% |
| Xe–Cl | 3.623 | 1 | 0.0139 | 0.0493 | 0.0968 | 0.1447 | 0.2166 | 0.2886 | 48% |
| Xe–Cl | 3.650 | 1 | 0.0150 | 0.0539 | 0.1059 | 0.1583 | 0.2371 | 0.3159 | 64% |
| Xe–Cl | 3.673 | 1 | 0.0131 | 0.0459 | 0.0902 | 0.1347 | 0.2016 | 0.2687 | 44% |
| Xe–Cl | 3.675 | 1 | 0.0118 | 0.0386 | 0.0754 | 0.1126 | 0.1685 | 0.2245 | 58% |
| Xe–Cl | 3.762 | 1 | 0.0150 | 0.0533 | 0.1048 | 0.1567 | 0.2347 | 0.3127 | 64% |
| Xe–Cl | 3.836 | 1 | 0.0121 | 0.0382 | 0.0745 | 0.1112 | 0.1664 | 0.2217 | 38% |
| Xe–Cl | 3.849 | 1 | 0.0111 | 0.0318 | 0.0617 | 0.0919 | 0.1375 | 0.1832 | 65% |
| Xe–Cl | 3.854 | 1 | 0.0079 | 0.0215 | 0.0412 | 0.0612 | 0.0914 | 0.1217 | 57% |
| Xe–Cl | 3.855 | 1 | 0.0105 | 0.0269 | 0.0517 | 0.0770 | 0.1150 | 0.1532 | 74% |
| Xe–Cl | 3.860 | 1 | 0.0092 | 0.0277 | 0.0534 | 0.0796 | 0.1190 | 0.1584 | 58% |
| Xe–Cl | 3.861 | 1 | 0.0111 | 0.0291 | 0.0562 | 0.0836 | 0.1251 | 0.1666 | 72% |
| Xe–Cl | 3.862 | 1 | 0.0133 | 0.0430 | 0.0840 | 0.1255 | 0.1878 | 0.2502 | 57% |
| Xe–Cl | 3.864 | 1 | 0.0109 | 0.0282 | 0.0544 | 0.0809 | 0.1210 | 0.1612 | 71% |
| Xe–Cl | 3.867 | 1 | 0.0107 | 0.0279 | 0.0536 | 0.0798 | 0.1194 | 0.1590 | 72% |
| Xe–Cl | 3.869 | 1 | 0.0115 | 0.0341 | 0.0663 | 0.0989 | 0.1479 | 0.1970 | 57% |
| Xe–Cl | 3.874 | 1 | 0.0121 | 0.0344 | 0.0667 | 0.0994 | 0.1487 | 0.1981 | 68% |
| Xe–Cl | 3.875 | 1 | 0.0105 | 0.0271 | 0.0521 | 0.0775 | 0.1159 | 0.1543 | 70% |
| Xe–Cl | 3.885 | 1 | 0.0108 | 0.0288 | 0.0556 | 0.0828 | 0.1237 | 0.1648 | 66% |
| Xe–Cl | 3.891 | 1 | 0.0114 | 0.0312 | 0.0603 | 0.0898 | 0.1343 | 0.1789 | 78% |
| Xe–Cl | 3.902 | 1 | 0.0098 | 0.0301 | 0.0582 | 0.0868 | 0.1298 | 0.1729 | 50% |
| Xe–Cl | 3.905 | 1 | 0.0133 | 0.0430 | 0.0841 | 0.1256 | 0.1879 | 0.2504 | 43% |
| Xe–Cl | 3.907 | 1 | 0.0125 | 0.0386 | 0.0752 | 0.1123 | 0.1680 | 0.2238 | 64% |
| Xe–Cl | 3.925 | 1 | 0.0186 | 0.0681 | 0.1343 | 0.2009 | 0.3009 | 0.4010 | 55% |
| Xe–Cl | 3.928 | 1 | 0.0137 | 0.0460 | 0.0900 | 0.1344 | 0.2013 | 0.2682 | 25% |
| Xe–Cl | 3.929 | 1 | 0.0124 | 0.0359 | 0.0696 | 0.1038 | 0.1552 | 0.2068 | 67% |
| Xe–Cl | 3.949 | 1 | 0.0133 | 0.0385 | 0.0748 | 0.1116 | 0.1670 | 0.2225 | 70% |
| Xe–Cl | 3.954 | 1 | 0.0130 | 0.0372 | 0.0723 | 0.1078 | 0.1613 | 0.2149 | 73% |
| Xe–Cl | 3.954 | 1 | 0.0121 | 0.0363 | 0.0705 | 0.1052 | 0.1575 | 0.2098 | 48% |
| Xe–Cl | 3.955 | 1 | 0.0136 | 0.0413 | 0.0806 | 0.1203 | 0.1800 | 0.2399 | 61% |
| Xe–Cl | 3.965 | 1 | 0.0139 | 0.0429 | 0.0837 | 0.1249 | 0.1870 | 0.2491 | 62% |
| Xe–Cl | 3.966 | 1 | 0.0128 | 0.0374 | 0.0727 | 0.1084 | 0.1622 | 0.2161 | 58% |
| Xe–Cl | 3.971 | 1 | 0.0136 | 0.0429 | 0.0839 | 0.1252 | 0.1874 | 0.2497 | 58% |
| Xe–Cl | 3.971 | 1 | 0.0142 | 0.0426 | 0.0830 | 0.1240 | 0.1855 | 0.2472 | 75% |
| Xe–Cl | 3.973 | 1 | 0.0140 | 0.0424 | 0.0826 | 0.1233 | 0.1845 | 0.2459 | 67% |
| Xe–Cl | 3.979 | 1 | 0.0141 | 0.0453 | 0.0885 | 0.1322 | 0.1979 | 0.2637 | 51% |
| Xe–Cl | 3.985 | 1 | 0.0143 | 0.0444 | 0.0866 | 0.1293 | 0.1936 | 0.2579 | 60% |
| Xe–Cl | 3.985 | 1 | 0.0138 | 0.0413 | 0.0805 | 0.1202 | 0.1799 | 0.2397 | 71% |
| Xe–Cl | 3.991 | 1 | 0.0151 | 0.0485 | 0.0949 | 0.1417 | 0.2122 | 0.2827 | 55% |
| Xe–Cl | 3.992 | 1 | 0.0189 | 0.0666 | 0.1311 | 0.1960 | 0.2936 | 0.3913 | 50% |
| Xe–Cl | 3.998 | 1 | 0.0140 | 0.0426 | 0.0830 | 0.1239 | 0.1854 | 0.2470 | 63% |
| Xe–Cl | 4.001 | 1 | 0.0143 | 0.0441 | 0.0860 | 0.1285 | 0.1923 | 0.2562 | 51% |
| Xe–Cl | 4.002 | 1 | 0.0135 | 0.0406 | 0.0791 | 0.1181 | 0.1768 | 0.2355 | 59% |
| Xe–Cl | 4.004 | 1 | 0.0113 | 0.0337 | 0.0653 | 0.0974 | 0.1457 | 0.1941 | 52% |
| Xe–Cl | 4.013 | 1 | 0.0139 | 0.0438 | 0.0855 | 0.1277 | 0.1911 | 0.2546 | 52% |
| Xe–Cl | 4.019 | 1 | 0.0153 | 0.0492 | 0.0962 | 0.1437 | 0.2151 | 0.2866 | 57% |
| Xe–Cl | 4.046 | 1 | 0.0148 | 0.0459 | 0.0897 | 0.1340 | 0.2006 | 0.2672 | 54% |
| Xe–Cl | 4.067 | 1 | 0.0118 | 0.0369 | 0.0717 | 0.1070 | 0.1600 | 0.2132 | 41% |
| Xe–Cl | 4.067 | 1 | 0.0169 | 0.0579 | 0.1137 | 0.1699 | 0.2544 | 0.3391 | 41% |
| Xe–Cl | 4.077 | 1 | 0.0203 | 0.0747 | 0.1474 | 0.2205 | 0.3304 | 0.4404 | 50% |
| Xe–Cl | 4.093 | 1 | 0.0180 | 0.0617 | 0.1212 | 0.1812 | 0.2714 | 0.3617 | 51% |
| Xe–Cl | 4.106 | 1 | 0.0168 | 0.0586 | 0.1151 | 0.1721 | 0.2578 | 0.3435 | 44% |
| Xe–Cl | 4.109 | 1 | 0.0174 | 0.0580 | 0.1139 | 0.1702 | 0.2549 | 0.3397 | 56% |
| Xe–Cl | 4.118 | 1 | 0.0148 | 0.0477 | 0.0933 | 0.1394 | 0.2087 | 0.2781 | 54% |
| Xe–Cl | 4.130 | 1 | 0.0166 | 0.0555 | 0.1088 | 0.1626 | 0.2435 | 0.3245 | 35% |
| Xe–Cl | 4.132 | 1 | 0.0199 | 0.0703 | 0.1384 | 0.2070 | 0.3101 | 0.4133 | 45% |
| Xe–Cl | 4.134 | 1 | 0.0186 | 0.0660 | 0.1298 | 0.1942 | 0.2908 | 0.3876 | 38% |
| Xe–Cl | 4.140 | 1 | 0.0153 | 0.0500 | 0.0979 | 0.1462 | 0.2189 | 0.2917 | 43% |
| Xe–Cl | 4.144 | 1 | 0.0237 | 0.0901 | 0.1781 | 0.2665 | 0.3993 | 0.5323 | 51% |
| Xe–Cl | 4.161 | 1 | 0.0203 | 0.0720 | 0.1419 | 0.2122 | 0.3179 | 0.4237 | 35% |
| Xe–Cl | 4.163 | 1 | 0.0183 | 0.0640 | 0.1260 | 0.1883 | 0.2821 | 0.3760 | 38% |
| Xe–Cl | 4.167 | 1 | 0.0371 | 0.1556 | 0.3092 | 0.4632 | 0.6944 | 0.9256 | 23% |
| Xe–Cl | 4.187 | 1 | 0.0188 | 0.0684 | 0.1347 | 0.2015 | 0.3019 | 0.4023 | 33% |
| Xe–Cl | 4.194 | 1 | 0.0219 | 0.0814 | 0.1607 | 0.2404 | 0.3602 | 0.4801 | 39% |
| Xe–Cl | 4.200 | 1 | 0.0170 | 0.0580 | 0.1138 | 0.1701 | 0.2548 | 0.3395 | 39% |
| Xe–Cl | 4.205 | 1 | 0.0163 | 0.0626 | 0.1233 | 0.1843 | 0.2761 | 0.3680 | 20% |
| Xe–Cl | 4.218 | 1 | 0.0196 | 0.0702 | 0.1383 | 0.2068 | 0.3099 | 0.4130 | 39% |
| Xe–Cl | 4.224 | 1 | 0.0141 | 0.0473 | 0.0926 | 0.1383 | 0.2071 | 0.2760 | 30% |
| Xe–Cl | 4.227 | 1 | 0.0182 | 0.0631 | 0.1241 | 0.1855 | 0.2778 | 0.3703 | 41% |
| Xe–Cl | 4.243 | 1 | 0.0250 | 0.0981 | 0.1942 | 0.2907 | 0.4357 | 0.5807 | 37% |
| Xe–Cl | 4.263 | 1 | 0.0375 | 0.1577 | 0.3134 | 0.4694 | 0.7038 | 0.9382 | 4% |
| Xe–Cl | 4.270 | 1 | 0.0223 | 0.0848 | 0.1675 | 0.2507 | 0.3756 | 0.5007 | 31% |
| Xe–Cl | 4.276 | 1 | 0.0221 | 0.0829 | 0.1637 | 0.2449 | 0.3669 | 0.4891 | 42% |
| Xe–Cl | 4.299 | 1 | 0.0169 | 0.0599 | 0.1177 | 0.1760 | 0.2636 | 0.3513 | 24% |
| Xe–Cl | 4.302 | 1 | 0.0255 | 0.1002 | 0.1983 | 0.2968 | 0.4448 | 0.5929 | 17% |
| Xe–Cl | 4.302 | 1 | 0.0247 | 0.0948 | 0.1875 | 0.2807 | 0.4206 | 0.5607 | 15% |
| Xe–Cl | 4.310 | 1 | 0.0187 | 0.0675 | 0.1330 | 0.1989 | 0.2980 | 0.3972 | 18% |
| Xe–Cl | 4.348 | 1 | 0.0266 | 0.1046 | 0.2071 | 0.3101 | 0.4648 | 0.6195 | 35% |
| Xe–Cl | 4.350 | 1 | 0.0201 | 0.0732 | 0.1443 | 0.2159 | 0.3234 | 0.4311 | 29% |
| Xe–Cl | 4.408 | 1 | 0.0317 | 0.1304 | 0.2587 | 0.3875 | 0.5808 | 0.7743 | 17% |
| Xe–Cl | 4.444 | 1 | 0.0288 | 0.1176 | 0.2332 | 0.3492 | 0.5235 | 0.6978 | −7% |
| Xe–Cl | 4.464 | 1 | 0.0413 | 0.1766 | 0.3512 | 0.5262 | 0.7889 | 1.0517 | 8% |
| Xe–Cl | 4.470 | 1 | 0.0314 | 0.1280 | 0.2539 | 0.3802 | 0.5700 | 0.7598 | −8% |
| Xe–Cl | 4.481 | 1 | 0.0230 | 0.0894 | 0.1768 | 0.2646 | 0.3966 | 0.5286 | 8% |
| Xe–Cl | 4.510 | 1 | 0.0237 | 0.0912 | 0.1804 | 0.2700 | 0.4045 | 0.5392 | 16% |
| Xe–Cl | 4.518 | 1 | 0.0323 | 0.1332 | 0.2642 | 0.3957 | 0.5932 | 0.7907 | −14% |
| Xe–Cl | 4.599 | 1 | 0.0621 | 0.2817 | 0.5613 | 0.8414 | 1.2616 | 1.6820 | −11% |
| Xe–Cl | 4.608 | 1 | 0.0187 | 0.0741 | 0.1462 | 0.2187 | 0.3277 | 0.4368 | 3% |
| Xe–Xe | 4.096 | 1 | 0.0078 | 0.0264 | 0.0519 | 0.0775 | 0.1161 | 0.1548 | 72% |
| Xe–Xe | 4.142 | 1 | 0.0079 | 0.0268 | 0.0527 | 0.0789 | 0.1181 | 0.1574 | 71% |
| Xe–Xe | 4.145 | 1 | 0.0085 | 0.0294 | 0.0579 | 0.0865 | 0.1296 | 0.1727 | 69% |
| Xe–Xe | 4.157 | 1 | 0.0083 | 0.0286 | 0.0563 | 0.0842 | 0.1261 | 0.1680 | 67% |
| Xe–Xe | 4.207 | 1 | 0.0098 | 0.0359 | 0.0709 | 0.1061 | 0.1590 | 0.2119 | 77% |
| Xe–Xe | 4.258 | 1 | 0.0109 | 0.0412 | 0.0814 | 0.1219 | 0.1827 | 0.2435 | 68% |
| Xe–Xe | 4.260 | 1 | 0.0113 | 0.0434 | 0.0859 | 0.1286 | 0.1928 | 0.2569 | 73% |
| Xe–Xe | 4.266 | 1 | 0.0105 | 0.0392 | 0.0774 | 0.1159 | 0.1736 | 0.2314 | 49% |
| Xe–Xe | 4.274 | 1 | 0.0118 | 0.0461 | 0.0912 | 0.1366 | 0.2047 | 0.2728 | 49% |
| Xe–Xe | 4.274 | 1 | 0.0111 | 0.0423 | 0.0836 | 0.1252 | 0.1876 | 0.2501 | 63% |
| Xe–Xe | 4.297 | 1 | 0.0141 | 0.0571 | 0.1133 | 0.1698 | 0.2545 | 0.3392 | 57% |
| Xe–Xe | 4.314 | 1 | 0.0121 | 0.0474 | 0.0938 | 0.1405 | 0.2106 | 0.2807 | 46% |
| Xe–Xe | 4.369 | 1 | 0.0133 | 0.0529 | 0.1050 | 0.1572 | 0.2356 | 0.3141 | 50% |
| Xe–Xe | 4.370 | 1 | 0.0126 | 0.0496 | 0.0983 | 0.1472 | 0.2206 | 0.2941 | 42% |
| Xe–Xe | 4.370 | 1 | 0.0152 | 0.0623 | 0.1238 | 0.1854 | 0.2779 | 0.3705 | 43% |
| Xe–Xe | 4.386 | 1 | 0.0136 | 0.0545 | 0.1082 | 0.1620 | 0.2428 | 0.3237 | 38% |
| Xe–Xe | 4.406 | 1 | 0.0161 | 0.0667 | 0.1326 | 0.1986 | 0.2977 | 0.3968 | 47% |
| Xe–Xe | 4.432 | 1 | 0.0169 | 0.0705 | 0.1401 | 0.2099 | 0.3147 | 0.4196 | 47% |
| Xe–Xe | 4.724 | 1 | 0.0309 | 0.1406 | 0.2802 | 0.4201 | 0.6300 | 0.8399 | −4% |

Where a shell is narrow, a measurement sees its thermal σ² and the static variance of its lengths added together. By kind, and split at any gap of over 0.2 Å, these are:

| Pair | Contacts in the primitive cell | Mean length (Å) | Static variance (Å²) | Thermal σ² at 20 K (Å²) | At 300 K | Range of lengths (Å) | Range of σ² at 300 K |
| --- | --- | --- | --- | --- | --- | --- | --- |
| Be–Cl | 8 | 2.017 | 0.0000 | 0.0044 | 0.0054 | 2.012 to 2.020 | 0.0053 to 0.0055 |
| Cl–Cl | 10 | 1.991 | 0.0000 | 0.0017 | 0.0020 | 1.988 to 1.993 | 0.0020 to 0.0020 |
| Xe–Cl | 91 | 4.049 | 0.0576 | 0.0174 | 0.1804 | 3.506 to 4.608 | 0.0612 to 0.8414 |
| Xe–Xe from 4.10 Å | 18 | 4.279 | 0.0094 | 0.0118 | 0.1351 | 4.096 to 4.432 | 0.0775 to 0.2099 |
| Xe–Xe from 4.72 Å | 1 | 4.724 | 0.0000 | 0.0309 | 0.4201 | 4.724 to 4.724 | 0.4201 to 0.4201 |

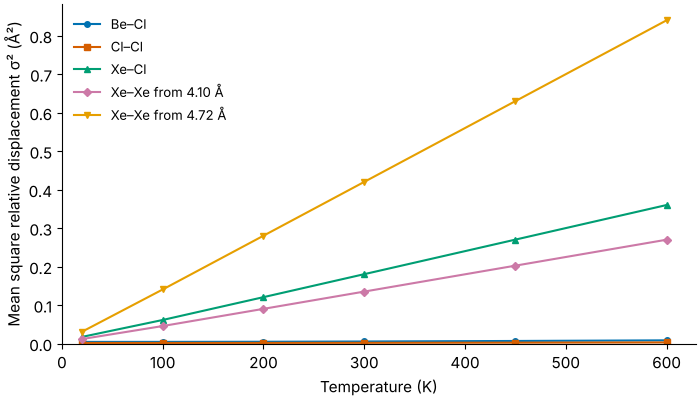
The mean σ² of each kind of near contact in S14. A stiff bond has a small value that rises slowly.

#### Pair distribution

Every pair within 13.5 Å adds a Gaussian of variance σ² at its distance. With ρᵢⱼ(r) the pairs of two elements per Å and per atom, each counted from both of its atoms, ρ the atoms per Å³ and w an element's weight, G(r) = Σ wᵢ·wⱼ·ρᵢⱼ(r)/(⟨w⟩²·r) − 4πr·ρ. Here ρ = 1/36.706. For X-rays w is taken as the atomic number, and for neutrons it is the natural element's scattering length in pymatgen's table. At 300 K, in 1/Å²:

| r (Å) | X-rays | neutrons |
| --- | --- | --- |
| 1.20 | −0.41 | −0.41 |
| 1.30 | −0.44 | −0.44 |
| 1.40 | −0.48 | −0.48 |
| 1.50 | −0.51 | −0.51 |
| 1.60 | −0.55 | −0.55 |
| 1.70 | −0.58 | −0.58 |
| 1.80 | −0.61 | −0.59 |
| 1.90 | −0.48 | 0.21 |
| 2.00 | 0.43 | 3.97 |
| 2.10 | −0.61 | 0.12 |
| 2.20 | −0.74 | −0.68 |
| 2.30 | −0.78 | −0.76 |
| 2.40 | −0.81 | −0.75 |
| 2.50 | −0.83 | −0.68 |
| 2.60 | −0.85 | −0.66 |
| 2.70 | −0.87 | −0.74 |
| 2.80 | −0.87 | −0.76 |
| 2.90 | −0.84 | −0.69 |
| 3.00 | −0.76 | −0.49 |
| 3.10 | −0.61 | −0.15 |
| 3.20 | −0.48 | 0.04 |
| 3.30 | −0.23 | 0.45 |
| 3.40 | 0.05 | 0.78 |
| 3.50 | 0.26 | 0.74 |
| 3.60 | 0.51 | 0.66 |
| 3.70 | 0.82 | 0.71 |
| 3.80 | 1.12 | 0.76 |
| 3.90 | 1.35 | 0.78 |
| 4.00 | 1.47 | 0.81 |
| 4.10 | 1.47 | 0.81 |
| 4.20 | 1.33 | 0.63 |
| 4.30 | 1.09 | 0.30 |
| 4.40 | 0.79 | 0.00 |
| 4.50 | 0.50 | −0.18 |
| 4.60 | 0.23 | −0.27 |
| 4.70 | 0.02 | −0.30 |
| 4.80 | −0.14 | −0.28 |
| 4.90 | −0.23 | −0.20 |
| 5.00 | −0.28 | −0.09 |
| 5.10 | −0.29 | 0.02 |
| 5.20 | −0.28 | 0.06 |
| 5.30 | −0.29 | 0.03 |
| 5.40 | −0.30 | −0.04 |
| 5.50 | −0.35 | −0.11 |
| 5.60 | −0.42 | −0.19 |
| 5.70 | −0.49 | −0.25 |
| 5.80 | −0.55 | −0.28 |
| 5.90 | −0.57 | −0.24 |
| 6.00 | −0.56 | −0.21 |
| 6.10 | −0.54 | −0.23 |
| 6.20 | −0.49 | −0.26 |
| 6.30 | −0.40 | −0.22 |
| 6.40 | −0.29 | −0.12 |
| 6.50 | −0.17 | 0.01 |
| 6.60 | −0.05 | 0.12 |
| 6.70 | 0.05 | 0.16 |
| 6.80 | 0.15 | 0.16 |
| 6.90 | 0.23 | 0.17 |
| 7.00 | 0.30 | 0.19 |
| 7.10 | 0.35 | 0.21 |
| 7.20 | 0.38 | 0.24 |
| 7.30 | 0.40 | 0.26 |
| 7.40 | 0.41 | 0.27 |
| 7.50 | 0.41 | 0.28 |
| 7.60 | 0.41 | 0.30 |
| 7.70 | 0.40 | 0.31 |
| 7.80 | 0.39 | 0.31 |
| 7.90 | 0.37 | 0.28 |
| 8.00 | 0.34 | 0.23 |

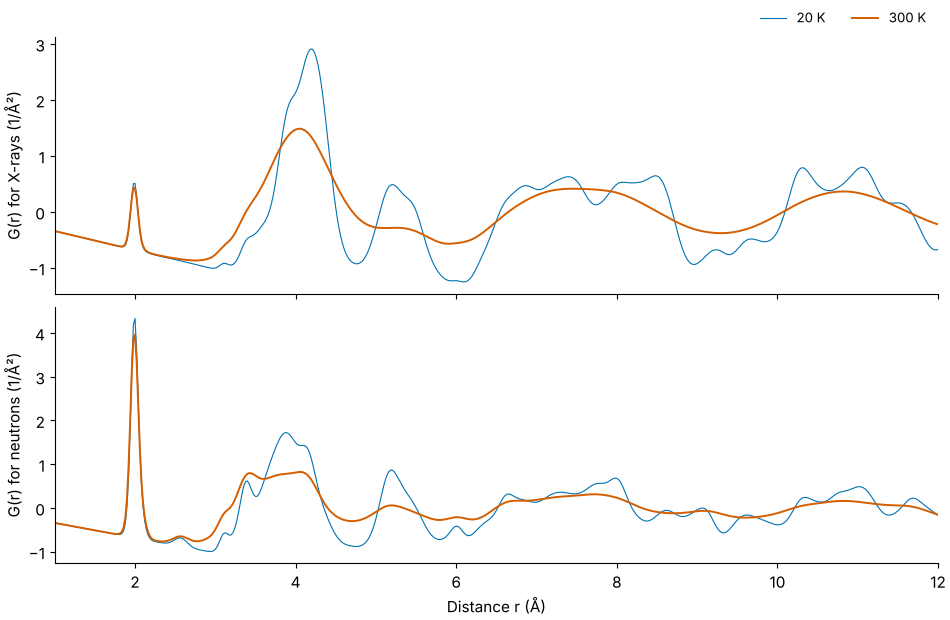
The reduced pair distribution function of S14 at 20 and 300 K, weighted for X-rays and for neutrons. The peaks' widths come from harmonic vibration alone, with no instrument's blur.

#### Kinetic energies and isotopes

An atom's kinetic energy K is half of its share of every mode's energy, and its mean force constant is its mass times its mean square angular frequency. K exceeds the classical 3kT/2 by an amount that, when hot, goes as the force constant over the mass, so among one element's sites the stiffest draws the heavy isotopes most. Modes too soft to count elsewhere are given their classical energy here. For a nominal isotope one unit heavier than the element's mean mass m, whether or not it has one, ln β = (K/kT − 3/2)/(m + 1), to first order in the mass. For the first site below at 300 K that is (58.482/25.852 − 1.5)/(9.01 + 1) = 76.13×10⁻³. Between two phases at equilibrium the difference of their 1000 ln β is the vibrational part of the fractionation, per thousand. In the heaviest elements the nucleus's size matters more.

| Element | Atoms | Nearest neighbour (Å) | K at 20 K (meV) | K at 300 K | K at 600 K | Force constant (N/m) | 1000 ln β at 300 K | At 600 K |
| --- | --- | --- | --- | --- | --- | --- | --- | --- |
| Be | 1 | 2.013 | 48.328 | 58.482 | 88.340 | 159 | 76.13 | 20.83 |
| Be | 1 | 2.012 | 48.278 | 58.446 | 88.319 | 159 | 75.99 | 20.79 |
| Cl | 1 | 2.012 | 17.663 | 42.612 | 79.562 | 115 | 4.07 | 1.06 |
| Cl | 1 | 2.019 | 17.583 | 42.539 | 79.520 | 112 | 3.99 | 1.04 |
| Cl | 1 | 2.015 | 17.796 | 42.607 | 79.556 | 114 | 4.06 | 1.06 |
| Cl | 1 | 2.016 | 17.630 | 42.553 | 79.528 | 113 | 4.01 | 1.05 |
| Cl | 1 | 1.991 | 12.918 | 42.430 | 79.523 | 114 | 3.88 | 1.04 |
| Cl | 1 | 1.991 | 12.603 | 42.368 | 79.491 | 112 | 3.81 | 1.03 |
| Cl | 1 | 1.989 | 13.274 | 42.472 | 79.546 | 115 | 3.92 | 1.06 |
| Cl | 1 | 1.989 | 13.391 | 42.485 | 79.552 | 115 | 3.93 | 1.06 |
| Cl | 1 | 1.988 | 13.080 | 42.444 | 79.531 | 114 | 3.89 | 1.05 |
| Cl | 1 | 1.992 | 12.941 | 42.366 | 79.486 | 111 | 3.81 | 1.02 |
| Cl | 1 | 1.988 | 12.745 | 42.406 | 79.512 | 113 | 3.85 | 1.04 |
| Cl | 1 | 1.992 | 13.211 | 42.392 | 79.498 | 112 | 3.84 | 1.03 |
| Cl | 1 | 1.992 | 13.264 | 42.400 | 79.503 | 112 | 3.84 | 1.03 |
| Cl | 1 | 1.993 | 12.967 | 42.350 | 79.477 | 111 | 3.79 | 1.02 |
| Cl | 1 | 1.992 | 12.882 | 42.359 | 79.483 | 111 | 3.80 | 1.02 |
| Cl | 1 | 1.993 | 12.935 | 42.351 | 79.477 | 111 | 3.79 | 1.02 |
| Cl | 1 | 1.990 | 13.643 | 42.503 | 79.560 | 116 | 3.95 | 1.06 |
| Cl | 1 | 1.990 | 12.617 | 42.380 | 79.498 | 112 | 3.82 | 1.03 |
| Cl | 1 | 1.993 | 13.346 | 42.383 | 79.492 | 112 | 3.83 | 1.03 |
| Cl | 1 | 1.993 | 13.153 | 42.366 | 79.484 | 111 | 3.81 | 1.02 |
| Cl | 1 | 1.990 | 13.049 | 42.433 | 79.524 | 114 | 3.88 | 1.04 |
| Cl | 1 | 1.990 | 12.855 | 42.392 | 79.503 | 112 | 3.84 | 1.03 |
| Cl | 1 | 1.991 | 13.107 | 42.406 | 79.508 | 113 | 3.85 | 1.04 |
| Cl | 1 | 1.991 | 13.091 | 42.417 | 79.515 | 113 | 3.86 | 1.04 |
| Xe | 1 | 3.849 | 3.864 | 38.878 | 77.606 | 10 | 0.03 | 0.01 |
| Xe | 1 | 3.539 | 3.802 | 38.875 | 77.604 | 10 | 0.03 | 0.01 |
| Xe | 1 | 3.514 | 3.614 | 38.858 | 77.596 | 8 | 0.02 | 0.01 |
| Xe | 1 | 3.549 | 3.798 | 38.874 | 77.604 | 10 | 0.03 | 0.01 |
| Xe | 1 | 3.623 | 3.567 | 38.852 | 77.593 | 8 | 0.02 | 0.01 |
| Xe | 1 | 3.675 | 3.810 | 38.874 | 77.604 | 10 | 0.03 | 0.01 |
| Xe | 1 | 3.506 | 3.835 | 38.877 | 77.605 | 10 | 0.03 | 0.01 |
| Xe | 1 | 3.861 | 3.600 | 38.855 | 77.595 | 8 | 0.02 | 0.01 |
| Xe | 1 | 3.762 | 3.671 | 38.860 | 77.597 | 9 | 0.02 | 0.01 |
| Xe | 1 | 3.949 | 3.377 | 38.837 | 77.586 | 6 | 0.02 | 0.00 |

### Limits

As a test, six supercells were drawn from the harmonic phonons' own distribution of displacements, with zero-point motion. This is the rms force that the harmonic constants miss in them, as a share of the whole, at the first of 100, 300 and 600 K where it passes 40%. The test's supercell is smaller than the phonons', and has harmonic constants of its own. A large share need not shift an element's mean frequency much.

| T (K) | All atoms of S14 | Be | Cl | Xe |
| --- | --- | --- | --- | --- |
| 100 | 65% | 26% | 68% | 49% |

The motion is harmonic, so the peaks are symmetric. These values have no error bar of their own. For these phonons DFT's structure of S14 was relaxed afresh in the learned potential, which changed it by 2.8% in volume and up to 0.43 Å in an atom's place. The phonons are those of the result, which can differ from the search's structure too. In S14 65% of the rms force at 100 K isn't harmonic, so its values at that temperature and above are rough. No separate long-range electric term is added to the phonons, so the splitting of longitudinal from transverse optical modes is missing at Γ and rough near it. The Xe–Cl shell has no clear end, as the next distance after 4.608 Å is 4.707 Å. The Xe–Xe shell has no clear end, as the next distance after 4.724 Å is 5.144 Å. A shell ends at the widest gap in its distances that begins within 1.35 times the shortest. For loose contacts a small change of structure can move that end far, so their counts and means can't be compared between polymorphs. The Xe–Cl contacts stop at 4.608 Å, and the next is at 4.707 Å. The Xe–Xe contacts stop at 4.724 Å, and the next is at 5.144 Å.

## Optical properties of BeXe5Cl12 in polymorph S14

It is one ordered structure, in space group P1.

#### Set-up

The cell has 36 atoms, and these vectors in Å, which fix the axes x, y and z and all fractional coordinates: a₁ = (5.1470, -0.0052, 0.0624); a₂ = (1.0126, 14.5732, -0.0670); a₃ = (1.3740, 5.3174, 17.1245). The ground state is that of r²SCAN+rVV10 in VASP, at 600 eV on a 4×2×1 mesh, with 252 valence electrons.

```
       N       E                     dE             d eps       ncg     rms          rms(c)
DAV:   1    -0.393528646833E+03   -0.39353E+03   -0.62978E+00  2008   0.810E+00    0.396E+00
DAV:   2    -0.393500071030E+03    0.28576E-01   -0.18159E-01  2280   0.109E+00    0.240E+00
DAV:   3    -0.393496797937E+03    0.32731E-02   -0.76540E-02  2216   0.645E-01    0.468E-01
DAV:   4    -0.393497184957E+03   -0.38702E-03   -0.77411E-03  2216   0.237E-01    0.174E-01
DAV:   5    -0.393496944865E+03    0.24009E-03   -0.11561E-03  2280   0.860E-02    0.106E-01
DAV:   6    -0.393496914540E+03    0.30325E-04   -0.29257E-04  2296   0.528E-02    0.268E-02
DAV:   7    -0.393496916885E+03   -0.23448E-05   -0.11647E-04  2080   0.280E-02    0.184E-02
DAV:   8    -0.393496911291E+03    0.55944E-05   -0.26954E-05  1680   0.141E-02
   1 F= -.39349691E+03 E0= -.39349691E+03  d E =-.702653E-14
```

Its density was then held while many empty bands were found on other meshes. ε₂ is the sum of the squared dipoles of all the vertical transitions at each energy, integrated by tetrahedra, and ε₁ follows from it by the Kramers–Kronig relation. This treats electrons and holes as independent, so it has no excitons, no local fields and no transitions that need a phonon. These are the optical run's main settings.

```
ENCUT = 600
NBANDS = 480
ISMEAR = -5
SIGMA = 0.03
METAGGA = R2SCAN
LUSE_VDW = True
BPARAM = 11.95
CPARAM = 0.0093
ICHARG = 11
LOPTICS = True
OMEGAMAX = 120
NEDOS = 12001
CSHIFT = 1e-06
```

#### Convergence

On the 3×2×2 mesh VASP's real part begins with the static tensor:

```
  frequency dependent      REAL DIELECTRIC FUNCTION (independent particle, no local field effects) density-density
     E(ev)        X           Y           Z          XY          YZ          ZX
    0.000000    3.123536    2.949987    2.875546    0.182757   -0.176552   -0.250839
```

On the 6×2×2 mesh VASP's real part begins with the static tensor:

```
  frequency dependent      REAL DIELECTRIC FUNCTION (independent particle, no local field effects) density-density
     E(ev)        X           Y           Z          XY          YZ          ZX
    0.000000    3.098976    2.919266    2.848970    0.171934   -0.162672   -0.243076
```

| Mesh | Distinct points | Bands | Complete to (eV) | Least direct gap (eV) | ε₁(0) along x | Along y | Along z | Mean |
| --- | --- | --- | --- | --- | --- | --- | --- | --- |
| 3×2×2 | 8 | 480 | 23.97 | 2.881 | 3.123 | 2.950 | 2.876 | 2.983 |
| 6×2×2 | 16 | 480 | 23.88 | 2.806 | 3.099 | 2.919 | 2.849 | 2.956 |

A run is complete up to its top band's lowest level, measured from the valence top. VASP rounds the number of bands up to suit its processors, so two meshes can have unlike numbers. The finer mesh is the one used from here on. As a check, the static limit was also summed directly from the dipoles at the mesh's points, as ε = 1 + (8π e²/V) Σ w r²/ΔE, where r² is the squared dipole as a mean over x, y and z, with e² = 14.400 eV Å, V = 1285.49 Å³ and w each point's weight with its spins. That gives 2.926, against 2.956 from VASP. Up to 21 eV, where both runs are complete, this sum is 2.893 on the coarser mesh and 2.894 on the finer. The table shows how this sum and the oscillator strengths build up with the transitions' energy.

| Up to (eV) | ε₁(0) so far | Electrons' worth of strength |
| --- | --- | --- |
| 3 | 1.001 | 0.00 |
| 4 | 1.100 | 1.24 |
| 5 | 1.290 | 4.88 |
| 6 | 1.331 | 6.00 |
| 7 | 1.380 | 7.90 |
| 8 | 1.405 | 9.31 |
| 9 | 1.661 | 26.47 |
| 10 | 1.878 | 44.85 |
| 12 | 2.340 | 96.65 |
| 14 | 2.598 | 136.83 |
| 16 | 2.745 | 167.27 |
| 18 | 2.833 | 190.75 |
| 20 | 2.879 | 206.21 |
| 22 | 2.904 | 216.24 |
| 24 | 2.918 | 222.85 |
| 26 | 2.924 | 226.36 |
| 28 | 2.925 | 227.43 |
| 30 | 2.926 | 227.75 |
| all | 2.926 | 228.40 |

A complete set of bands would give about the cell's 252 electrons, so 24 are missing, all in transitions above 23.88 eV. One electron's strength at the energy ΔE adds (4π e² ħ²/mV)/ΔE² = 1.07 eV²/ΔE² to the static permittivity. So the permittivity here is too low, by at most 24 × 1.07/23.88² = 0.04, and by less as far as those transitions lie higher.

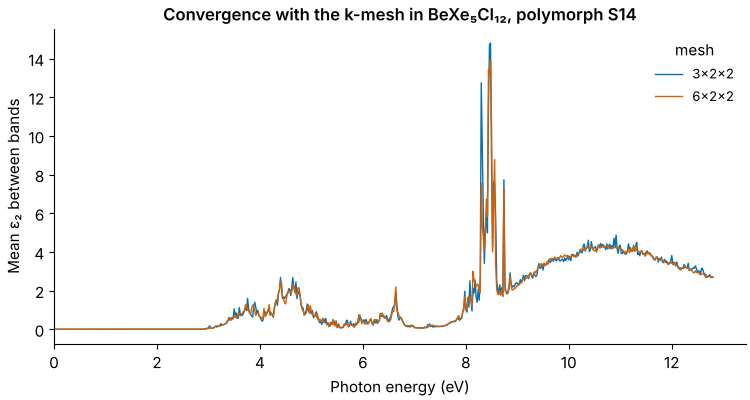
The mean ε₂ of transitions between bands on each k-mesh, as calculated, with no shift and no further smoothing.

#### The gap

The band edges were sought on the finer mesh and in a further run at the held density, at Γ and at the band edges' own points. These are VASP's levels in eV round the gap, where the edges and the least direct gap lie.

```
 k-point     1 :       0.5000    0.0000    0.5000
  band No.  band energies     occupation
    125      -1.6998      2.00000
    126      -1.5826      2.00000
    127       1.2234      0.00000
    128       1.3107      0.00000
 k-point     3 :       0.0000    0.5000    0.5000
  band No.  band energies     occupation
    125      -1.8007      2.00000
    126      -1.7511      2.00000
    127       1.1754      0.00000
    128       1.2804      0.00000
```

So r²SCAN+rVV10 has the valence top at (0.5, 0, 0.5) and the conduction bottom at (0, 0.5, 0.5), and its gap is 1.1754 − (-1.5826) = 2.758 eV. The least direct gap is 2.806 eV, at (0.5, 0, 0.5).

A semilocal functional tends to make gaps too narrow, so the levels were calculated again in the hybrid HSE06. A gap needs fewer k-points than a spectrum does. It was run at 500 eV on a 3×2×1 mesh, with the band edges' own points added at no weight where the mesh lacks them. r²SCAN was run first with the same settings and no rVV10, to give the starting orbitals and a gap to compare with.

```
 k-point     5 :       0.4000    0.0000    0.5000
  band No.  band energies     occupation
    125      -1.7231      2.00000
    126      -1.6215      2.00000
    127       1.2248      0.00000
    128       1.3190      0.00000
 k-point     6 :       0.0000    0.5000    0.5000
  band No.  band energies     occupation
    125      -1.8005      2.00000
    126      -1.7514      2.00000
    127       1.1860      0.00000
    128       1.2914      0.00000
```

Its gap is 1.1860 − (-1.6215) = 2.808 eV, and its least direct gap among these few points 2.846 eV. The hybrid then took these settings and cycles.

```
ENCUT = 500
NBANDS = 144
GGA = PE
LHFCALC = True
HFSCREEN = 0.20787
PRECFOCK = Fast
```

```
       N       E                     dE             d eps       ncg     rms          rms(c)
DAV:   1    -0.797221916005E+02   -0.79722E+02   -0.59906E+00  1824   0.874E+00    0.666E+00
DAV:   2    -0.797625750320E+02   -0.40383E-01   -0.22234E-01  1920   0.132E+00    0.547E+00
DAV:   3    -0.797560393023E+02    0.65357E-02   -0.84553E-03  2008   0.273E-01    0.420E+00
DAV:   4    -0.797521057852E+02    0.39335E-02   -0.30990E-03  1696   0.129E-01    0.315E+00
DAV:   5    -0.797503314663E+02    0.17743E-02   -0.14613E-03  1152   0.911E-02    0.236E+00
DAV:   6    -0.797495344231E+02    0.79704E-03   -0.81468E-04  1024   0.678E-02    0.176E+00
DAV:   7    -0.797491858698E+02    0.34855E-03   -0.34876E-04  1008   0.466E-02
   1 F= -.79749186E+02 E0= -.79749186E+02  d E =-.308681E-25
```

These are its levels at every point that was run.

```
 k-point     1 :       0.0000    0.0000    0.0000
  band No.  band energies     occupation
    125      -2.4457      2.00000
    126      -2.4384      2.00000
    127       1.8625      0.00000
    128       1.9091      0.00000
 k-point     2 :       0.3333    0.0000    0.0000
  band No.  band energies     occupation
    125      -2.4025      2.00000
    126      -2.3523      2.00000
    127       1.8796      0.00000
    128       1.9455      0.00000
 k-point     3 :       0.0000    0.5000    0.0000
  band No.  band energies     occupation
    125      -2.4744      2.00000
    126      -2.4162      2.00000
    127       1.8619      0.00000
    128       1.9095      0.00000
 k-point     4 :       0.3333    0.5000    0.0000
  band No.  band energies     occupation
    125      -2.3992      2.00000
    126      -2.3563      2.00000
    127       1.8825      0.00000
    128       1.9443      0.00000
 k-point     5 :       0.4000    0.0000    0.5000
  band No.  band energies     occupation
    125      -2.3846      2.00000
    126      -2.2946      2.00000
    127       1.8960      0.00000
    128       1.9467      0.00000
 k-point     6 :       0.0000    0.5000    0.5000
  band No.  band energies     occupation
    125      -2.4773      2.00000
    126      -2.4166      2.00000
    127       1.8611      0.00000
    128       1.9094      0.00000
```

The valence top lies at (0.4, 0, 0.5) and the conduction bottom at (0, 0.5, 0.5), so the gap is 1.8611 − (-2.2946) = 4.156 eV. Among these points the least direct gap is 4.191 eV, at (0.4, 0, 0.5). At the same settings the hybrid thus changes the gap by +1.348 eV. Those settings, with no rVV10, a lower cutoff and fewer points, take the gap from r²SCAN+rVV10's 2.758 to 2.808 eV, which no error bar here covers. Against the gap of the spectrum's own bands, HSE06's lies 4.1557 − 2.7580 = 1.3977 eV higher. Moving all their empty levels up by that puts their least direct gap at 2.806 + 1.398 = 4.20 eV.

For an error bar both were run again on a 3×1×1 mesh. First r²SCAN, then HSE06:

```
 k-point     3 :       0.4000    0.0000    0.5000
  band No.  band energies     occupation
    125      -1.7231      2.00000
    126      -1.6214      1.99998
    127       1.2248      0.00000
    128       1.3189      0.00000
 k-point     4 :       0.0000    0.5000    0.5000
  band No.  band energies     occupation
    125      -1.8005      2.00000
    126      -1.7513      2.00000
    127       1.1861      0.00000
    128       1.2913      0.00000
```

```
 k-point     3 :       0.4000    0.0000    0.5000
  band No.  band energies     occupation
    125      -2.3847      2.00000
    126      -2.2947      1.99988
    127       1.8960      0.00000
    128       1.9466      0.00000
 k-point     4 :       0.0000    0.5000    0.5000
  band No.  band energies     occupation
    125      -2.4773      2.00000
    126      -2.4166      2.00000
    127       1.8612      0.00000
    128       1.9092      0.00000
```

Here the gaps are 1.1861 − (-1.6214) = 2.808 eV and 1.8612 − (-2.2947) = 4.156 eV, so the hybrid's change is +1.348 eV. HSE06's gaps on the two meshes differ by |4.1557 − 4.1559| = 0.0002 eV.

Heavy atoms' orbitals make up part of the band edges, so r²SCAN was also run with spinors and spin–orbit coupling, self-consistently on a 3×1×1 mesh with the band edges' own points added. Without the coupling it gave edges that are already printed above. These are the edges with it, where each level holds one electron.

```
 k-point     4 :       0.4000    0.0000    0.5000
  band No.  band energies     occupation
    249      -1.6939      1.00000
    250      -1.6813      1.00000
    251      -1.5992      1.00000
    252      -1.5965      1.00000
    253       1.2292      0.00000
    254       1.2300      0.00000
    255       1.3231      0.00000
    256       1.3240      0.00000
 k-point     5 :       0.0000    0.5000    0.5000
  band No.  band energies     occupation
    249      -1.7860      1.00000
    250      -1.7860      1.00000
    251      -1.7329      1.00000
    252      -1.7329      1.00000
    253       1.1908      0.00000
    254       1.1908      0.00000
    255       1.2962      0.00000
    256       1.2962      0.00000
```

The gap goes from 1.1861 − (-1.6214) = 2.808 eV to 1.1908 − (-1.5965) = 2.787 eV, a change of -0.020 eV. Added to HSE06's gap, that gives 4.14 eV. The spectrum below leaves the coupling out.

#### Which transitions are allowed

A transition's oscillator strength along an axis is f = ΔE |r|² / (ħ²/2m), with r the dipole between its two states, read from VASP's file WAVEDER. It is added up over degenerate levels, for one spin. ħ²/2m is 3.810 eV Å². Here and below, physical constants are CODATA's. V1 is the highest filled band and C1 the lowest empty one. Here a transition counts as allowed if f reaches 0.05 along some axis, as forbidden if it stays under 0.001, and as weak in between. These are the lowest at the points of the further run, among those from at most the 11 highest filled bands to at most the 7 lowest empty ones, with r²SCAN+rVV10's own energies.

At (0.5, 0, 0.5):

| ΔE (eV) | From | To | r² along x, y, z (Å²) | f along x | f along y | f along z | Kind |
| --- | --- | --- | --- | --- | --- | --- | --- |
| 2.806 | V1 (Cl p 94%) | C1 (Cl p 88%) | 0.0000, 0.0001, 0.0001 | 0.0000 | 0.0001 | 0.0001 | forbidden |
| 2.893 | V1 (Cl p 94%) | C2 (Cl p 89%) | 0.0009, 0.0001, 0.0007 | 0.0006 | 0.0001 | 0.0005 | forbidden |
| 2.923 | V2 (Cl p 93%) | C1 (Cl p 88%) | 0.0007, 0.0000, 0.0013 | 0.0005 | 0.0000 | 0.0010 | forbidden |
| 2.928 | V3 (Cl p 96%) | C1 (Cl p 88%) | 0.0001, 0.0003, 0.0000 | 0.0001 | 0.0003 | 0.0000 | forbidden |
| 2.939 | V4 (Cl p 92%) | C1 (Cl p 88%) | 0.0004, 0.0017, 0.0007 | 0.0003 | 0.0013 | 0.0005 | weak |
| 2.948 | V5 (Cl p 93%) | C1 (Cl p 88%) | 0.0013, 0.0017, 0.0016 | 0.0010 | 0.0014 | 0.0013 | weak |
| 2.979 | V1 (Cl p 94%) | C3 (Cl p 87%) | 0.0002, 0.0003, 0.0003 | 0.0002 | 0.0003 | 0.0002 | forbidden |
| 2.986 | V1 (Cl p 94%) | C4 (Cl p 84%) | 0.0002, 0.0000, 0.0002 | 0.0002 | 0.0000 | 0.0001 | forbidden |
| 2.997 | V6 (Cl p 82% and Xe p 18%) | C1 (Cl p 88%) | 0.0007, 0.0000, 0.0054 | 0.0006 | 0.0000 | 0.0043 | weak |
| 3.010 | V2 (Cl p 93%) | C2 (Cl p 89%) | 0.0000, 0.0000, 0.0005 | 0.0000 | 0.0000 | 0.0004 | forbidden |
| 3.015 | V3 (Cl p 96%) | C2 (Cl p 89%) | 0.0000, 0.0000, 0.0002 | 0.0000 | 0.0000 | 0.0002 | forbidden |
| 3.026 | V4 (Cl p 92%) | C2 (Cl p 89%) | 0.0000, 0.0006, 0.0000 | 0.0000 | 0.0004 | 0.0000 | forbidden |

At (0.4, 0, 0.5):

| ΔE (eV) | From | To | r² along x, y, z (Å²) | f along x | f along y | f along z | Kind |
| --- | --- | --- | --- | --- | --- | --- | --- |
| 2.835 | V1 (Cl p 94%) | C1 (Cl p 88%) | 0.0001, 0.0001, 0.0003 | 0.0001 | 0.0001 | 0.0002 | forbidden |
| 2.929 | V1 (Cl p 94%) | C2 (Cl p 89%) | 0.0006, 0.0001, 0.0009 | 0.0005 | 0.0001 | 0.0007 | forbidden |
| 2.936 | V2 (Cl p 92%) | C1 (Cl p 88%) | 0.0000, 0.0004, 0.0006 | 0.0000 | 0.0003 | 0.0004 | forbidden |
| 2.951 | V3 (Cl p 92%) | C1 (Cl p 88%) | 0.0003, 0.0002, 0.0005 | 0.0002 | 0.0001 | 0.0004 | forbidden |
| 2.964 | V4 (Cl p 92%) | C1 (Cl p 88%) | 0.0037, 0.0020, 0.0015 | 0.0029 | 0.0016 | 0.0012 | weak |
| 2.973 | V5 (Cl p 93%) | C1 (Cl p 88%) | 0.0020, 0.0004, 0.0005 | 0.0015 | 0.0003 | 0.0004 | weak |
| 2.996 | V6 (Cl p 86% and Xe p 14%) | C1 (Cl p 88%) | 0.0008, 0.0000, 0.0044 | 0.0006 | 0.0000 | 0.0035 | weak |
| 3.023 | V1 (Cl p 94%) | C3 (Cl p 84%) | 0.0004, 0.0002, 0.0003 | 0.0003 | 0.0001 | 0.0003 | forbidden |
| 3.030 | V2 (Cl p 92%) | C2 (Cl p 89%) | 0.0003, 0.0001, 0.0001 | 0.0002 | 0.0001 | 0.0001 | forbidden |
| 3.032 | V7 (Cl p 89% and Xe p 11%) | C1 (Cl p 88%) | 0.0025, 0.0000, 0.0013 | 0.0020 | 0.0000 | 0.0011 | weak |
| 3.037 | V1 (Cl p 94%) | C4 (Cl p 87%) | 0.0001, 0.0011, 0.0008 | 0.0001 | 0.0009 | 0.0007 | forbidden |
| 3.045 | V3 (Cl p 92%) | C2 (Cl p 89%) | 0.0001, 0.0001, 0.0004 | 0.0001 | 0.0001 | 0.0003 | forbidden |

At (0, 0.5, 0.5):

| ΔE (eV) | From | To | r² along x, y, z (Å²) | f along x | f along y | f along z | Kind |
| --- | --- | --- | --- | --- | --- | --- | --- |
| 2.926 | V1 (Cl p 92%) | C1 (Cl p 88%) | 0.0000, 0.0000, 0.0024 | 0.0000 | 0.0000 | 0.0018 | weak |
| 2.976 | V2 (Cl p 96%) | C1 (Cl p 88%) | 0.0001, 0.0006, 0.0003 | 0.0001 | 0.0004 | 0.0002 | forbidden |
| 3.018 | V3 (Cl p 92%) | C1 (Cl p 88%) | 0.0000, 0.0005, 0.0009 | 0.0000 | 0.0004 | 0.0007 | forbidden |
| 3.032 | V1 (Cl p 92%) | C2 (Cl p 89%) | 0.0005, 0.0004, 0.0005 | 0.0004 | 0.0003 | 0.0004 | forbidden |
| 3.039 | V4 (Cl p 93%) | C1 (Cl p 88%) | 0.0003, 0.0002, 0.0001 | 0.0002 | 0.0001 | 0.0001 | forbidden |
| 3.073 | V5 (Cl p 95%) | C1 (Cl p 88%) | 0.0000, 0.0003, 0.0001 | 0.0000 | 0.0003 | 0.0001 | forbidden |
| 3.081 | V2 (Cl p 96%) | C2 (Cl p 89%) | 0.0004, 0.0002, 0.0005 | 0.0003 | 0.0002 | 0.0004 | forbidden |
| 3.123 | V3 (Cl p 92%) | C2 (Cl p 89%) | 0.0003, 0.0015, 0.0015 | 0.0002 | 0.0012 | 0.0013 | weak |
| 3.130 | V1 (Cl p 92%) | C3 (Cl p 84%) | 0.0011, 0.0013, 0.0024 | 0.0009 | 0.0011 | 0.0020 | weak |
| 3.144 | V4 (Cl p 93%) | C2 (Cl p 89%) | 0.0001, 0.0001, 0.0003 | 0.0001 | 0.0000 | 0.0002 | forbidden |
| 3.149 | V6 (Cl p 91%) | C1 (Cl p 88%) | 0.0029, 0.0020, 0.0012 | 0.0024 | 0.0016 | 0.0010 | weak |
| 3.169 | V7 (Cl p 95%) | C1 (Cl p 88%) | 0.0000, 0.0001, 0.0000 | 0.0000 | 0.0000 | 0.0000 | forbidden |

At Γ:

| ΔE (eV) | From | To | r² along x, y, z (Å²) | f along x | f along y | f along z | Kind |
| --- | --- | --- | --- | --- | --- | --- | --- |
| 2.945 | V1 (Cl p 96%) | C1 (Cl p 88%) | 0.0001, 0.0002, 0.0020 | 0.0001 | 0.0002 | 0.0016 | weak |
| 2.953 | V2 (Cl p 90%) | C1 (Cl p 88%) | 0.0000, 0.0003, 0.0004 | 0.0000 | 0.0002 | 0.0003 | forbidden |
| 3.016 | V3 (Cl p 91%) | C1 (Cl p 88%) | 0.0000, 0.0002, 0.0006 | 0.0000 | 0.0002 | 0.0004 | forbidden |
| 3.037 | V4 (Cl p 93%) | C1 (Cl p 88%) | 0.0002, 0.0000, 0.0001 | 0.0002 | 0.0000 | 0.0001 | forbidden |
| 3.048 | V1 (Cl p 96%) | C2 (Cl p 89%) | 0.0005, 0.0002, 0.0013 | 0.0004 | 0.0002 | 0.0011 | weak |
| 3.056 | V2 (Cl p 90%) | C2 (Cl p 89%) | 0.0001, 0.0001, 0.0002 | 0.0001 | 0.0001 | 0.0002 | forbidden |
| 3.075 | V5 (Cl p 94%) | C1 (Cl p 88%) | 0.0000, 0.0008, 0.0001 | 0.0000 | 0.0006 | 0.0001 | forbidden |
| 3.119 | V3 (Cl p 91%) | C2 (Cl p 89%) | 0.0002, 0.0017, 0.0002 | 0.0001 | 0.0014 | 0.0001 | weak |
| 3.141 | V4 (Cl p 93%) | C2 (Cl p 89%) | 0.0007, 0.0005, 0.0012 | 0.0006 | 0.0004 | 0.0010 | forbidden |
| 3.144 | V1 (Cl p 96%) | C3 (Cl p 84%) | 0.0018, 0.0011, 0.0006 | 0.0014 | 0.0009 | 0.0005 | weak |
| 3.152 | V2 (Cl p 90%) | C3 (Cl p 84%) | 0.0000, 0.0001, 0.0009 | 0.0000 | 0.0001 | 0.0007 | forbidden |
| 3.157 | V6 (Cl p 91%) | C1 (Cl p 88%) | 0.0024, 0.0004, 0.0015 | 0.0020 | 0.0003 | 0.0013 | weak |

The lowest transition, at (0.5, 0, 0.5), goes from Cl p 94% to Cl p 88%. It is forbidden. None of the transitions listed is allowed.

#### The spectrum

These are rows of VASP's imaginary part, every 0.1 eV and then every 0.5, on the 6×2×2 mesh, from just under the gap, before any shift.

```
  frequency dependent IMAGINARY DIELECTRIC FUNCTION (independent particle, no local field effects) density-density
     E(ev)      X         Y         Z        XY        YZ        ZX
    2.600000    0.000000    0.000000    0.000000    0.000000    0.000000    0.000000
    2.700000    0.000000    0.000000    0.000000    0.000000    0.000000    0.000000
    2.800000    0.000000    0.000000    0.000000    0.000000    0.000000    0.000000
    2.900000    0.003123    0.001165    0.008687   -0.000412   -0.000191    0.002660
    3.000000    0.055280    0.018396    0.056343    0.004333   -0.001874    0.013297
    3.100000    0.106309    0.060640    0.051968    0.011291   -0.018837   -0.006368
    3.200000    0.137029    0.139836    0.101069   -0.000870   -0.017932   -0.050521
    3.300000    0.253595    0.266008    0.141674   -0.001902   -0.019441   -0.105091
    3.400000    0.509242    0.710026    0.673835   -0.250190    0.108190   -0.116287
    3.500000    0.661522    0.724782    0.486746    0.031739   -0.213254   -0.265785
    3.600000    1.007147    0.863595    0.623412    0.424528   -0.432916   -0.567752
    3.700000    1.304909    0.747843    0.655957   -0.103268   -0.586751    0.120573
    3.800000    0.963296    0.782834    0.709016    0.129319   -0.316605   -0.328582
    3.900000    0.937139    0.636376    0.544362    0.631806   -0.498527   -0.648147
    4.000000    0.946348    0.438085    0.476997    0.522692   -0.352826   -0.555519
    4.100000    0.655807    0.534455    0.506020    0.404831   -0.241656   -0.405651
    4.200000    0.748948    0.616707    0.820528    0.422926   -0.199878   -0.300726
    4.300000    1.244626    0.992392    1.496333    0.565816   -0.406031   -0.938544
    4.400000    2.698299    2.499950    2.251715    0.510152   -0.036424   -2.105158
    4.500000    1.287383    1.326761    0.936631    0.006530    0.114269   -0.859326
    4.600000    2.306843    2.025918    1.556740    0.177636    0.037554   -1.365365
    4.700000    2.309773    2.169749    1.394358    1.028971   -0.603405   -1.365739
    4.800000    1.548631    1.113724    1.078715    0.915178   -0.546490   -0.916430
    4.900000    1.004159    0.601214    0.616034    0.440773   -0.345773   -0.447602
    5.000000    1.263847    0.947536    0.805690    0.897910   -0.609831   -0.714297
    5.100000    0.572278    0.455479    0.394760    0.339776   -0.187187   -0.314037
    5.200000    0.531623    0.350720    0.372609    0.225104   -0.215276   -0.196010
    5.300000    0.270172    0.125814    0.260703    0.115158   -0.112625   -0.063470
    5.400000    0.258448    0.219301    0.197631    0.094314   -0.103467   -0.121237
    5.500000    0.082009    0.046888    0.082436   -0.001800   -0.039266    0.038547
    5.600000    0.083045    0.072597    0.058390    0.041886   -0.023164   -0.036368
    5.700000    0.207115    0.120417    0.372258    0.000502   -0.152895    0.103307
    5.800000    0.173279    0.168278    0.157499   -0.043004   -0.036278    0.020302
    5.900000    0.492199    0.654768    0.222310   -0.380372    0.033461   -0.028631
    6.000000    0.426319    0.762774    0.306410   -0.307240   -0.108180    0.122156
    6.100000    0.342034    0.189722    0.208482    0.035521   -0.123845   -0.003635
    6.200000    0.316277    0.188833    0.190895    0.025681   -0.132463   -0.022248
    6.300000    0.553278    0.312080    0.262535    0.190036   -0.207387   -0.197394
    6.400000    1.109115    0.593618    0.417012    0.469382   -0.362923   -0.353897
    6.500000    0.645119    0.358986    0.226316    0.249848   -0.186183   -0.166520
    6.600000    1.212675    0.927329    0.525848    0.328707   -0.324373   -0.347030
    6.700000    1.258440    0.788776    0.343777    0.543903   -0.283374   -0.563204
    6.800000    0.377854    0.198101    0.150380    0.123261   -0.119328   -0.082055
    6.900000    0.227891    0.107322    0.138467    0.128908   -0.106788   -0.137470
    7.000000    0.101602    0.085130    0.062978    0.063719   -0.057409   -0.041325
    7.100000    0.065246    0.054823    0.055887    0.023693   -0.031171   -0.015386
    7.200000    0.070245    0.075677    0.068877    0.019160   -0.030048   -0.006023
    7.300000    0.174051    0.151509    0.180151    0.092934   -0.103150   -0.081181
    7.400000    0.187592    0.131024    0.189359    0.013095   -0.072261    0.040930
    7.500000    0.139752    0.168397    0.151348    0.027156   -0.043694    0.016138
    7.600000    0.159322    0.220121    0.202228    0.021165   -0.070161    0.012385
    7.700000    0.313445    0.427713    0.395229    0.021927   -0.180629    0.001831
    7.800000    0.445111    0.482444    0.428116   -0.008772   -0.097805   -0.006873
    7.900000    0.654110    0.503703    0.703822   -0.029062   -0.045255    0.146436
    8.000000    1.467437    0.991521    1.023454    0.368582   -0.267535   -0.225507
    8.100000    1.413269    1.071905    1.350949   -0.039871   -0.290558    0.195910
    8.200000    3.347161    2.077010    1.626128    1.082687   -0.569139   -0.806864
    8.300000   14.300781   12.695476    6.119051   12.317963   -7.635084   -7.941494
    8.400000   13.252593    5.933822    6.566431    7.206241   -4.664209   -7.715799
    8.500000   12.536795    9.610284    5.971594    5.948412   -1.866017   -6.218332
    8.600000    2.150699    1.929304    2.363143    0.200544   -0.475795   -0.735667
    8.700000    2.878785    2.205818    1.849594   -0.044901   -0.198710   -0.470456
    8.800000    1.820948    1.797823    1.706487   -0.139631   -0.013673   -0.036367
    8.900000    2.223618    2.039578    1.850025   -0.181993    0.009797   -0.070920
    9.000000    2.415043    2.255214    2.210876   -0.169928   -0.023376   -0.010267
    9.100000    2.740301    2.355306    2.386427   -0.119064    0.064982    0.021477
    9.200000    2.933446    2.571837    2.403521   -0.182600    0.221824   -0.051255
    9.300000    3.056340    2.556908    2.393693   -0.195056    0.112775   -0.071542
    9.400000    3.474444    3.249441    2.734705   -0.127373    0.087541   -0.016150
    9.500000    3.746495    3.068621    2.873220   -0.032614    0.027223   -0.033557
    9.600000    3.721693    2.970381    3.115460   -0.032469   -0.017773    0.107410
    9.700000    4.131531    3.473453    3.371166    0.039732    0.026883    0.159211
    9.800000    3.972246    3.571420    3.568713    0.094415   -0.015578    0.123463
    9.900000    3.938418    3.922698    3.586571    0.125899   -0.033317    0.097017
   10.000000    3.513238    3.716508    3.759158    0.028577    0.059518    0.004341
   10.100000    3.494323    3.833319    3.835072    0.113306   -0.077278    0.017223
   10.200000    3.827247    3.942909    4.106889    0.033766   -0.131163   -0.096324
   10.300000    4.241581    4.158565    4.128641    0.199016   -0.108870    0.031492
   10.400000    4.192560    4.084236    4.229856    0.062680   -0.143497    0.011947
   10.500000    4.164946    3.915729    4.030153    0.025985   -0.161011    0.083341
   10.600000    4.342341    3.913744    4.342125    0.011016   -0.082394   -0.035455
   10.700000    4.263748    3.938566    4.443302    0.138506    0.162856    0.043576
   10.800000    4.458032    3.866078    4.140131    0.199915    0.215336    0.086647
   10.900000    4.382546    3.848507    4.479349    0.057367    0.318691    0.088744
   11.000000    4.375605    4.067691    4.248206   -0.015401    0.223813    0.051670
   11.100000    4.005032    4.087852    4.086106   -0.096049    0.280878    0.234954
   11.200000    3.946895    4.194266    4.397994   -0.008637    0.218917    0.220511
   11.300000    3.963162    4.564159    4.358700    0.030677    0.320053    0.230093
   11.400000    3.760913    3.958778    4.258747   -0.049963   -0.100871    0.154917
   11.500000    3.768970    3.969738    3.879140   -0.118738   -0.056653    0.053301
   11.600000    3.771604    3.740849    3.949665    0.037902   -0.042267    0.087098
   11.700000    3.802216    3.601977    3.886823   -0.028272    0.012229   -0.052515
   11.800000    3.643916    3.602016    3.777101    0.133087    0.012101   -0.041462
   11.900000    3.561659    3.493480    3.481060    0.085197   -0.130862    0.006917
   12.000000    3.548030    3.542512    3.337753    0.042461    0.079705   -0.073635
   12.100000    3.374459    3.362849    3.281259   -0.064131   -0.071025   -0.231565
   12.200000    3.180575    3.193771    3.078287   -0.080611   -0.005110   -0.104566
   12.300000    3.116147    3.325511    3.082792   -0.014805    0.044450   -0.077785
   12.400000    3.074131    2.935858    3.030273   -0.104559   -0.014749   -0.110571
   12.500000    2.778336    2.967634    3.103384   -0.066432   -0.031033   -0.133636
   12.600000    2.728893    2.758448    3.031792   -0.103908   -0.007870   -0.042172
   12.700000    2.549712    2.717936    2.761572   -0.005781   -0.002528    0.035011
   12.800000    2.574666    2.728570    2.859009   -0.063988   -0.081600   -0.009541
   13.000000    2.375758    2.695146    2.629515    0.008190   -0.095149   -0.061555
   13.500000    2.275889    2.409661    2.425288    0.010841    0.039637    0.029866
   14.000000    2.046004    1.961623    2.018156   -0.015491   -0.027591    0.020448
   14.500000    1.880683    1.789442    1.790793    0.005639    0.029271    0.076450
   15.000000    1.607660    1.714112    1.709429   -0.097760    0.073117    0.068603
   15.500000    1.408573    1.628568    1.583388   -0.132915    0.105267    0.077217
   16.000000    1.363455    1.463193    1.476763   -0.128653    0.115395    0.110086
   16.500000    1.121366    1.344618    1.428641   -0.125683    0.126357    0.056357
   17.000000    1.122808    1.310384    1.264066   -0.171632    0.143889    0.127665
   17.500000    0.981754    1.062550    1.095772   -0.117587    0.077140    0.077604
   18.000000    0.867919    0.891425    0.960621   -0.083874    0.093734    0.121636
   18.500000    0.751968    0.785749    0.807852   -0.055995    0.041414    0.094854
   19.000000    0.593091    0.686726    0.706931   -0.078969    0.062903    0.075775
   19.500000    0.547248    0.607550    0.623879   -0.057211    0.041260    0.067105
   20.000000    0.466548    0.527722    0.529708   -0.044591    0.040449    0.053918
   20.500000    0.413331    0.477250    0.461376   -0.046579    0.013157    0.031653
   21.000000    0.362620    0.404315    0.430971   -0.025966    0.021606    0.039007
   21.500000    0.310191    0.368051    0.378378   -0.024833    0.013738    0.040972
   22.000000    0.265783    0.315983    0.323719   -0.017691    0.019021    0.016926
   22.500000    0.229342    0.273706    0.276557   -0.021263    0.013269    0.015884
   23.000000    0.214805    0.248176    0.249559   -0.004138    0.010365    0.003439
   23.500000    0.207061    0.222249    0.231747   -0.005351    0.004492    0.003369
```

Every transition under 30 eV was moved up by the 1.398 eV that brings the gap to HSE06's, with its dipole kept, and ε₁ was found again. That takes the mean static permittivity from 2.96 to 2.69, with principal values from 2.48 to 3.01.

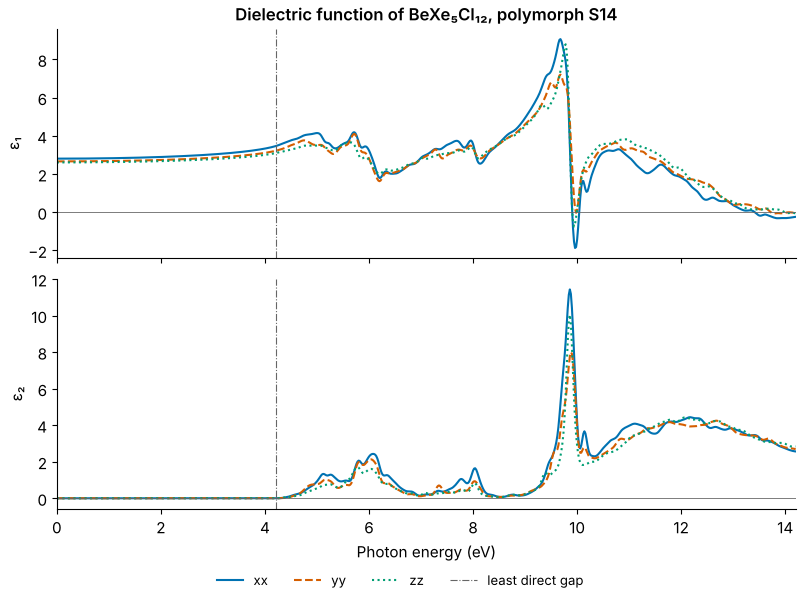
The real (top) and imaginary (bottom) diagonal parts of the dielectric tensor from independent transitions in r²SCAN+rVV10, moved up by 1.40 eV to HSE06's gap, smoothed by 0.05 eV.

The table gives the tensor that results, in the axes above, each value as a mean over 0.02 eV. The complex index is n + ik = √ε, the absorption coefficient is α = 4πk/λ, and the reflectance face on is |(√ε − 1)/(√ε + 1)|². In the table n, k and α are those of the mean of the tensor's diagonal, and R is the mean over its three principal polarisations.

| Energy (eV) | ε₁ xx | ε₁ yy | ε₁ zz | ε₁ xy | ε₁ xz | ε₁ yz | ε₂ xx | ε₂ yy | ε₂ zz | ε₂ xy | ε₂ xz | ε₂ yz | n | k | α (1/µm) | R (%) |
| --- | --- | --- | --- | --- | --- | --- | --- | --- | --- | --- | --- | --- | --- | --- | --- | --- |
| 0.0 | 2.80 | 2.66 | 2.61 | 0.13 | -0.19 | -0.13 | 0.00 | 0.00 | 0.00 | 0.00 | 0.00 | 0.00 | 1.640 | 0.000 | 0.00 | 5.9 |
| 0.5 | 2.81 | 2.66 | 2.61 | 0.14 | -0.19 | -0.13 | 0.00 | 0.00 | 0.00 | 0.00 | 0.00 | 0.00 | 1.642 | 0.000 | 0.00 | 5.9 |
| 1.0 | 2.83 | 2.68 | 2.62 | 0.14 | -0.19 | -0.13 | 0.00 | 0.00 | 0.00 | 0.00 | 0.00 | 0.00 | 1.646 | 0.000 | 0.00 | 5.9 |
| 1.5 | 2.85 | 2.70 | 2.64 | 0.14 | -0.20 | -0.13 | 0.00 | 0.00 | 0.00 | 0.00 | 0.00 | 0.00 | 1.653 | 0.000 | 0.00 | 6.0 |
| 2.0 | 2.89 | 2.73 | 2.67 | 0.15 | -0.21 | -0.14 | 0.00 | 0.00 | 0.00 | 0.00 | 0.00 | 0.00 | 1.663 | 0.000 | 0.00 | 6.2 |
| 2.5 | 2.95 | 2.78 | 2.72 | 0.16 | -0.23 | -0.15 | 0.00 | 0.00 | 0.00 | 0.00 | 0.00 | 0.00 | 1.678 | 0.000 | 0.00 | 6.4 |
| 3.0 | 3.03 | 2.85 | 2.78 | 0.17 | -0.25 | -0.16 | 0.00 | 0.00 | 0.00 | 0.00 | 0.00 | 0.00 | 1.699 | 0.000 | 0.00 | 6.7 |
| 3.3 | 3.09 | 2.90 | 2.82 | 0.18 | -0.27 | -0.18 | 0.00 | 0.00 | 0.00 | 0.00 | 0.00 | 0.00 | 1.715 | 0.000 | 0.00 | 6.9 |
| 3.4 | 3.12 | 2.93 | 2.84 | 0.19 | -0.28 | -0.18 | 0.00 | 0.00 | 0.00 | 0.00 | 0.00 | 0.00 | 1.721 | 0.000 | 0.00 | 7.0 |
| 3.5 | 3.14 | 2.95 | 2.86 | 0.19 | -0.29 | -0.19 | 0.00 | 0.00 | 0.00 | 0.00 | 0.00 | 0.00 | 1.728 | 0.000 | 0.00 | 7.1 |
| 3.6 | 3.17 | 2.97 | 2.89 | 0.20 | -0.30 | -0.19 | 0.00 | 0.00 | 0.00 | 0.00 | 0.00 | 0.00 | 1.735 | 0.000 | 0.00 | 7.2 |
| 3.7 | 3.21 | 3.00 | 2.91 | 0.21 | -0.31 | -0.20 | 0.00 | 0.00 | 0.00 | 0.00 | 0.00 | 0.00 | 1.743 | 0.000 | 0.00 | 7.3 |
| 3.8 | 3.24 | 3.03 | 2.94 | 0.21 | -0.32 | -0.21 | 0.00 | 0.00 | 0.00 | 0.00 | 0.00 | 0.00 | 1.752 | 0.000 | 0.00 | 7.4 |
| 3.9 | 3.28 | 3.07 | 2.97 | 0.22 | -0.33 | -0.21 | 0.00 | 0.00 | 0.00 | 0.00 | 0.00 | 0.00 | 1.762 | 0.000 | 0.00 | 7.6 |
| 4.0 | 3.33 | 3.11 | 3.00 | 0.23 | -0.35 | -0.22 | 0.00 | 0.00 | 0.00 | 0.00 | 0.00 | 0.00 | 1.774 | 0.000 | 0.00 | 7.7 |
| 4.1 | 3.39 | 3.15 | 3.04 | 0.24 | -0.37 | -0.23 | 0.00 | 0.00 | 0.00 | 0.00 | 0.00 | 0.00 | 1.787 | 0.000 | 0.00 | 7.9 |
| 4.2 | 3.45 | 3.21 | 3.09 | 0.25 | -0.39 | -0.25 | 0.00 | 0.00 | 0.00 | 0.00 | 0.00 | 0.00 | 1.803 | 0.000 | 0.00 | 8.2 |
| 4.3 | 3.55 | 3.29 | 3.17 | 0.26 | -0.42 | -0.26 | 0.00 | 0.00 | 0.01 | 0.00 | 0.00 | 0.00 | 1.826 | 0.001 | 0.06 | 8.5 |
| 4.4 | 3.66 | 3.37 | 3.22 | 0.28 | -0.47 | -0.28 | 0.06 | 0.02 | 0.05 | 0.00 | 0.01 | 0.00 | 1.849 | 0.011 | 0.51 | 8.8 |
| 4.5 | 3.80 | 3.54 | 3.31 | 0.28 | -0.52 | -0.30 | 0.11 | 0.07 | 0.06 | 0.01 | -0.01 | -0.02 | 1.884 | 0.021 | 0.96 | 9.3 |
| 4.6 | 3.82 | 3.58 | 3.33 | 0.30 | -0.57 | -0.33 | 0.17 | 0.16 | 0.11 | 0.01 | -0.06 | -0.02 | 1.892 | 0.039 | 1.82 | 9.4 |
| 4.7 | 3.96 | 3.73 | 3.43 | 0.24 | -0.60 | -0.34 | 0.27 | 0.30 | 0.16 | -0.01 | -0.12 | -0.03 | 1.927 | 0.063 | 3.02 | 10.0 |
| 4.8 | 4.06 | 3.73 | 3.48 | 0.33 | -0.62 | -0.41 | 0.50 | 0.69 | 0.50 | -0.23 | -0.14 | 0.08 | 1.943 | 0.145 | 7.05 | 10.4 |
| 4.9 | 4.08 | 3.54 | 3.48 | 0.64 | -0.67 | -0.62 | 0.65 | 0.76 | 0.46 | 0.03 | -0.31 | -0.18 | 1.929 | 0.162 | 8.05 | 10.2 |
| 5.0 | 4.04 | 3.44 | 3.40 | 0.31 | -0.39 | -0.48 | 0.94 | 0.82 | 0.58 | 0.34 | -0.49 | -0.37 | 1.916 | 0.203 | 10.29 | 10.3 |
| 5.1 | 4.08 | 3.68 | 3.57 | 0.19 | -0.39 | -0.47 | 1.39 | 0.82 | 0.69 | -0.12 | 0.13 | -0.62 | 1.959 | 0.248 | 12.80 | 11.3 |
| 5.2 | 3.61 | 3.13 | 3.38 | 1.18 | -1.19 | -0.36 | 0.97 | 0.81 | 0.68 | 0.16 | -0.36 | -0.33 | 1.851 | 0.222 | 11.70 | 9.1 |
| 5.3 | 3.16 | 2.84 | 3.14 | 0.44 | -0.51 | -0.08 | 1.19 | 0.83 | 0.69 | 0.82 | -0.83 | -0.63 | 1.765 | 0.255 | 13.72 | 8.9 |
| 5.4 | 3.32 | 3.19 | 3.24 | 0.32 | -0.44 | -0.07 | 0.97 | 0.46 | 0.50 | 0.54 | -0.57 | -0.36 | 1.812 | 0.177 | 9.71 | 9.0 |
| 5.5 | 3.44 | 3.33 | 3.57 | 0.21 | -0.49 | 0.00 | 0.74 | 0.60 | 0.62 | 0.49 | -0.46 | -0.28 | 1.864 | 0.176 | 9.78 | 9.6 |
| 5.6 | 3.36 | 3.31 | 3.49 | -0.30 | -0.35 | 0.27 | 0.76 | 0.61 | 0.81 | 0.40 | -0.32 | -0.25 | 1.851 | 0.197 | 11.17 | 9.5 |
| 5.7 | 4.39 | 4.27 | 3.73 | 0.07 | -1.09 | 0.17 | 1.38 | 1.09 | 1.65 | 0.52 | -0.97 | -0.40 | 2.059 | 0.333 | 19.26 | 12.9 |
| 5.8 | 3.75 | 3.60 | 2.96 | 0.23 | -0.51 | -0.10 | 2.69 | 2.61 | 2.10 | 0.37 | -2.02 | 0.00 | 1.958 | 0.630 | 37.02 | 14.5 |
| 5.9 | 3.61 | 3.33 | 2.98 | 0.37 | -0.40 | -0.27 | 1.50 | 1.49 | 1.07 | -0.01 | -1.02 | 0.12 | 1.855 | 0.364 | 21.79 | 10.6 |
| 6.0 | 3.25 | 2.87 | 2.73 | 0.92 | -0.10 | -0.67 | 2.14 | 1.95 | 1.52 | 0.18 | -1.32 | 0.06 | 1.794 | 0.521 | 31.67 | 11.9 |
| 6.1 | 2.51 | 2.06 | 2.16 | 0.59 | 0.46 | -0.51 | 2.15 | 1.84 | 1.43 | 1.01 | -1.29 | -0.61 | 1.601 | 0.565 | 34.91 | 10.4 |
| 6.2 | 1.35 | 1.27 | 1.84 | -0.85 | 1.18 | 0.44 | 1.55 | 1.12 | 1.07 | 0.84 | -0.89 | -0.48 | 1.309 | 0.477 | 29.96 | 11.7 |
| 6.3 | 2.37 | 2.24 | 2.30 | 0.13 | 0.43 | -0.28 | 1.18 | 0.73 | 0.73 | 0.49 | -0.55 | -0.36 | 1.544 | 0.284 | 18.17 | 6.4 |
| 6.4 | 1.85 | 1.86 | 2.07 | -0.57 | 0.82 | 0.32 | 1.12 | 0.79 | 0.74 | 0.75 | -0.63 | -0.51 | 1.422 | 0.310 | 20.12 | 8.2 |
| 6.5 | 2.01 | 2.04 | 2.23 | -0.46 | 0.69 | 0.17 | 0.81 | 0.58 | 0.53 | 0.52 | -0.50 | -0.35 | 1.463 | 0.219 | 14.43 | 6.4 |
| 6.6 | 2.21 | 2.21 | 2.36 | -0.34 | 0.61 | 0.13 | 0.54 | 0.38 | 0.38 | 0.24 | -0.21 | -0.21 | 1.510 | 0.143 | 9.59 | 5.0 |
| 6.7 | 2.35 | 2.30 | 2.38 | -0.41 | 0.59 | 0.16 | 0.36 | 0.17 | 0.27 | 0.15 | -0.11 | -0.13 | 1.533 | 0.087 | 5.90 | 4.8 |
| 6.8 | 2.61 | 2.56 | 2.62 | -0.27 | 0.36 | 0.06 | 0.33 | 0.24 | 0.25 | 0.14 | -0.17 | -0.15 | 1.614 | 0.086 | 5.90 | 5.7 |
| 6.9 | 2.47 | 2.53 | 2.46 | -0.42 | 0.64 | 0.22 | 0.10 | 0.07 | 0.09 | 0.01 | 0.03 | -0.05 | 1.577 | 0.028 | 1.95 | 5.1 |
| 7.0 | 2.90 | 2.81 | 2.91 | -0.26 | 0.37 | -0.02 | 0.11 | 0.09 | 0.07 | 0.06 | -0.05 | -0.04 | 1.696 | 0.026 | 1.87 | 6.7 |
| 7.1 | 2.93 | 2.94 | 2.65 | -0.18 | 0.18 | 0.11 | 0.20 | 0.13 | 0.32 | 0.00 | 0.08 | -0.13 | 1.686 | 0.064 | 4.63 | 6.6 |
| 7.2 | 3.12 | 3.03 | 2.84 | -0.22 | 0.25 | 0.00 | 0.19 | 0.16 | 0.17 | -0.04 | 0.00 | -0.04 | 1.732 | 0.050 | 3.62 | 7.2 |
| 7.3 | 3.45 | 3.74 | 3.01 | -0.43 | 0.09 | 0.11 | 0.46 | 0.58 | 0.28 | -0.35 | 0.07 | -0.03 | 1.848 | 0.120 | 8.87 | 9.0 |
| 7.4 | 3.36 | 2.75 | 3.06 | 0.23 | 0.15 | -0.24 | 0.39 | 0.65 | 0.28 | -0.26 | 0.11 | -0.12 | 1.753 | 0.125 | 9.41 | 7.7 |
| 7.5 | 3.59 | 3.06 | 3.15 | 0.22 | -0.03 | -0.16 | 0.36 | 0.23 | 0.25 | -0.01 | 0.01 | -0.14 | 1.809 | 0.078 | 5.91 | 8.4 |
| 7.6 | 3.70 | 3.11 | 3.13 | 0.38 | -0.21 | -0.18 | 0.36 | 0.20 | 0.24 | 0.02 | 0.00 | -0.16 | 1.822 | 0.072 | 5.58 | 8.5 |
| 7.7 | 3.76 | 3.28 | 3.20 | 0.32 | -0.17 | -0.17 | 0.53 | 0.31 | 0.25 | 0.17 | -0.17 | -0.20 | 1.851 | 0.099 | 7.69 | 9.0 |
| 7.8 | 3.28 | 3.12 | 3.18 | -0.16 | 0.37 | 0.02 | 0.97 | 0.49 | 0.41 | 0.31 | -0.21 | -0.32 | 1.795 | 0.173 | 13.70 | 8.7 |
| 7.9 | 3.51 | 3.39 | 3.27 | 0.07 | 0.06 | -0.05 | 0.61 | 0.33 | 0.23 | 0.20 | -0.12 | -0.18 | 1.844 | 0.106 | 8.51 | 9.0 |
| 8.0 | 4.08 | 3.52 | 3.69 | 0.07 | 0.16 | -0.23 | 1.36 | 0.95 | 0.64 | 0.33 | -0.27 | -0.40 | 1.956 | 0.251 | 20.36 | 11.2 |
| 8.1 | 2.50 | 2.85 | 2.67 | -0.03 | 0.03 | 0.29 | 1.12 | 0.72 | 0.29 | 0.48 | -0.48 | -0.25 | 1.649 | 0.215 | 17.62 | 7.3 |
| 8.2 | 2.60 | 2.82 | 3.04 | -0.21 | 0.24 | 0.20 | 0.38 | 0.20 | 0.16 | 0.14 | -0.09 | -0.12 | 1.681 | 0.073 | 6.09 | 6.6 |
| 8.3 | 3.13 | 3.21 | 3.26 | -0.07 | 0.12 | 0.10 | 0.20 | 0.10 | 0.12 | 0.10 | -0.11 | -0.09 | 1.790 | 0.038 | 3.21 | 8.1 |
| 8.4 | 3.30 | 3.36 | 3.38 | -0.11 | 0.17 | 0.10 | 0.12 | 0.09 | 0.07 | 0.07 | -0.05 | -0.06 | 1.829 | 0.025 | 2.10 | 8.6 |
| 8.5 | 3.62 | 3.57 | 3.58 | -0.03 | 0.09 | 0.03 | 0.07 | 0.06 | 0.06 | 0.02 | -0.01 | -0.03 | 1.894 | 0.016 | 1.39 | 9.5 |
| 8.6 | 3.89 | 3.76 | 3.77 | 0.05 | 0.02 | -0.05 | 0.07 | 0.08 | 0.07 | 0.02 | 0.00 | -0.03 | 1.952 | 0.018 | 1.60 | 10.4 |
| 8.7 | 4.16 | 3.94 | 3.96 | 0.08 | 0.00 | -0.09 | 0.18 | 0.15 | 0.18 | 0.09 | -0.08 | -0.10 | 2.006 | 0.043 | 3.80 | 11.2 |
| 8.8 | 4.26 | 4.08 | 3.99 | 0.05 | 0.02 | -0.04 | 0.18 | 0.13 | 0.18 | 0.01 | 0.04 | -0.07 | 2.027 | 0.041 | 3.66 | 11.5 |
| 8.9 | 4.56 | 4.33 | 4.24 | 0.14 | -0.08 | -0.12 | 0.14 | 0.17 | 0.15 | 0.03 | 0.02 | -0.04 | 2.093 | 0.037 | 3.33 | 12.5 |
| 9.0 | 4.92 | 4.60 | 4.51 | 0.18 | -0.14 | -0.19 | 0.16 | 0.22 | 0.20 | 0.02 | 0.01 | -0.07 | 2.163 | 0.045 | 4.13 | 13.5 |
| 9.1 | 5.34 | 4.84 | 4.76 | 0.22 | -0.20 | -0.20 | 0.31 | 0.41 | 0.38 | 0.01 | 0.01 | -0.16 | 2.233 | 0.082 | 7.61 | 14.6 |
| 9.2 | 5.81 | 5.14 | 5.08 | 0.35 | -0.30 | -0.26 | 0.45 | 0.48 | 0.43 | -0.01 | -0.01 | -0.10 | 2.314 | 0.098 | 9.17 | 15.7 |
| 9.3 | 6.36 | 5.51 | 5.58 | 0.51 | -0.39 | -0.41 | 0.64 | 0.52 | 0.63 | -0.02 | 0.08 | -0.04 | 2.415 | 0.123 | 11.63 | 17.2 |
| 9.4 | 7.11 | 5.95 | 4.62 | 0.82 | -0.79 | 0.01 | 1.31 | 0.87 | 1.09 | 0.25 | -0.14 | -0.28 | 2.437 | 0.224 | 21.32 | 17.5 |
| 9.5 | 6.78 | 7.13 | 5.67 | -0.12 | -0.91 | 0.02 | 1.78 | 1.27 | 1.33 | 0.21 | 0.14 | -0.30 | 2.571 | 0.284 | 27.33 | 19.8 |
| 9.6 | 8.07 | 5.99 | 6.24 | 3.37 | -1.03 | -1.55 | 2.99 | 1.98 | 1.68 | 0.84 | -0.69 | -0.56 | 2.635 | 0.421 | 40.94 | 19.8 |
| 9.7 | 10.31 | 8.17 | 7.94 | 2.34 | -1.72 | -1.27 | 9.65 | 8.03 | 4.14 | 7.55 | -4.94 | -4.51 | 3.180 | 1.144 | 112.46 | 29.7 |
| 9.8 | 8.88 | 6.17 | 10.89 | -2.49 | 3.75 | 0.54 | 9.70 | 4.81 | 5.38 | 4.68 | -3.73 | -3.10 | 3.126 | 1.060 | 105.32 | 34.2 |
| 9.9 | -3.90 | 0.98 | -5.79 | -3.17 | -0.43 | 0.40 | 13.18 | 9.09 | 7.00 | 6.38 | -4.82 | -3.00 | 1.908 | 2.558 | 256.64 | 49.2 |
| 10.0 | -2.60 | -0.59 | -0.05 | -3.08 | 2.93 | 1.81 | 1.96 | 1.88 | 2.25 | 0.15 | -0.53 | -0.43 | 0.781 | 1.300 | 131.80 | 31.7 |
| 10.1 | 3.11 | 2.93 | 2.18 | -2.88 | 1.73 | 0.57 | 2.23 | 2.02 | 1.72 | -0.01 | -0.27 | -0.15 | 1.751 | 0.568 | 58.18 | 20.1 |
| 10.2 | 0.96 | 2.15 | 2.89 | -0.05 | 0.42 | 0.83 | 2.01 | 1.90 | 1.73 | -0.01 | -0.09 | -0.06 | 1.540 | 0.611 | 63.13 | 11.6 |
| 10.3 | 2.01 | 2.59 | 2.99 | -0.74 | 0.86 | 0.93 | 2.22 | 2.04 | 1.85 | -0.17 | -0.07 | 0.00 | 1.699 | 0.598 | 62.48 | 12.9 |
| 10.4 | 2.83 | 3.12 | 3.45 | -0.48 | 0.58 | 0.58 | 2.39 | 2.23 | 2.17 | -0.17 | -0.01 | -0.01 | 1.870 | 0.605 | 63.79 | 13.4 |
| 10.5 | 3.17 | 3.38 | 3.67 | -0.42 | 0.50 | 0.53 | 2.79 | 2.40 | 2.40 | -0.13 | -0.01 | 0.03 | 1.955 | 0.647 | 68.83 | 14.7 |
| 10.6 | 3.29 | 3.51 | 3.55 | -0.33 | 0.46 | 0.52 | 2.99 | 2.59 | 2.43 | -0.18 | -0.05 | 0.21 | 1.977 | 0.675 | 72.49 | 15.2 |
| 10.7 | 3.18 | 3.65 | 3.65 | -0.19 | 0.50 | 0.27 | 3.13 | 2.63 | 2.44 | -0.20 | -0.08 | 0.13 | 1.990 | 0.686 | 74.42 | 15.5 |
| 10.8 | 3.43 | 3.54 | 3.85 | -0.11 | 0.52 | 0.24 | 3.51 | 3.27 | 2.76 | -0.10 | 0.00 | 0.07 | 2.052 | 0.775 | 84.85 | 17.3 |
| 10.9 | 3.10 | 3.28 | 3.81 | -0.15 | 0.52 | 0.29 | 3.78 | 3.14 | 2.91 | -0.01 | 0.00 | 0.03 | 2.015 | 0.813 | 89.86 | 17.5 |
| 11.0 | 2.84 | 3.37 | 3.84 | -0.11 | 0.33 | 0.21 | 3.82 | 3.09 | 3.23 | -0.01 | 0.11 | -0.01 | 2.014 | 0.840 | 93.64 | 17.9 |
| 11.1 | 2.60 | 3.34 | 3.54 | -0.15 | 0.34 | 0.23 | 4.08 | 3.47 | 3.38 | 0.03 | 0.15 | -0.01 | 1.997 | 0.912 | 102.61 | 18.8 |
| 11.2 | 2.29 | 3.19 | 3.49 | -0.20 | 0.29 | 0.28 | 3.96 | 3.58 | 3.56 | 0.06 | 0.13 | -0.04 | 1.967 | 0.940 | 106.67 | 19.0 |
| 11.3 | 2.06 | 3.25 | 3.38 | -0.03 | 0.08 | 0.23 | 3.88 | 3.89 | 3.55 | 0.11 | 0.09 | -0.03 | 1.956 | 0.964 | 110.45 | 19.3 |
| 11.4 | 2.06 | 2.81 | 3.18 | -0.23 | 0.18 | 0.15 | 3.52 | 3.70 | 3.77 | 0.02 | 0.00 | 0.05 | 1.901 | 0.963 | 111.32 | 18.8 |
| 11.5 | 2.26 | 2.76 | 3.11 | -0.19 | 0.26 | 0.22 | 3.52 | 3.87 | 3.88 | 0.10 | 0.03 | -0.06 | 1.915 | 0.980 | 114.25 | 19.1 |
| 11.6 | 2.55 | 2.72 | 2.98 | -0.12 | 0.28 | 0.17 | 3.83 | 3.94 | 4.12 | 0.03 | -0.09 | -0.13 | 1.945 | 1.018 | 119.68 | 19.9 |
| 11.7 | 2.36 | 2.46 | 2.76 | -0.21 | 0.24 | 0.31 | 4.21 | 4.14 | 4.10 | 0.19 | 0.02 | -0.12 | 1.921 | 1.080 | 128.13 | 20.9 |
| 11.8 | 2.09 | 2.18 | 2.42 | -0.18 | 0.21 | 0.35 | 4.20 | 4.12 | 4.24 | 0.07 | 0.00 | -0.14 | 1.867 | 1.121 | 134.05 | 21.3 |
| 11.9 | 1.92 | 2.07 | 2.23 | -0.29 | 0.23 | 0.33 | 4.17 | 3.97 | 4.05 | 0.00 | 0.09 | -0.16 | 1.822 | 1.115 | 134.46 | 21.0 |
| 12.0 | 1.75 | 1.79 | 2.27 | -0.07 | 0.32 | 0.54 | 4.34 | 3.94 | 4.37 | -0.01 | -0.01 | -0.06 | 1.814 | 1.162 | 141.36 | 22.0 |
| 12.1 | 1.70 | 1.71 | 1.99 | -0.06 | 0.34 | 0.42 | 4.29 | 3.94 | 4.43 | 0.16 | 0.05 | 0.16 | 1.788 | 1.180 | 144.74 | 22.1 |
| 12.2 | 1.24 | 1.80 | 1.67 | -0.24 | 0.21 | 0.30 | 4.45 | 3.91 | 4.17 | 0.18 | 0.09 | 0.22 | 1.737 | 1.202 | 148.69 | 22.3 |
| 12.3 | 1.11 | 1.67 | 1.53 | -0.30 | 0.26 | 0.23 | 4.36 | 3.89 | 4.49 | 0.09 | 0.10 | 0.32 | 1.721 | 1.234 | 153.89 | 23.0 |
| 12.4 | 0.71 | 1.56 | 1.34 | -0.33 | 0.27 | 0.23 | 4.31 | 4.04 | 4.23 | -0.01 | 0.06 | 0.23 | 1.668 | 1.257 | 158.01 | 23.5 |
| 12.5 | 0.61 | 1.55 | 1.38 | -0.23 | 0.22 | 0.17 | 3.96 | 4.06 | 4.06 | -0.08 | 0.22 | 0.29 | 1.639 | 1.229 | 155.65 | 22.9 |
| 12.6 | 0.85 | 1.29 | 1.26 | -0.19 | 0.16 | -0.05 | 3.90 | 4.18 | 4.33 | -0.02 | 0.21 | 0.22 | 1.647 | 1.256 | 160.46 | 23.3 |
| 12.7 | 0.59 | 1.04 | 1.04 | -0.24 | 0.09 | -0.20 | 3.91 | 4.48 | 4.28 | 0.03 | 0.22 | 0.29 | 1.613 | 1.309 | 168.52 | 24.5 |
| 12.8 | 0.59 | 0.84 | 0.73 | -0.25 | 0.05 | -0.01 | 3.77 | 4.03 | 4.27 | -0.07 | 0.16 | -0.07 | 1.551 | 1.298 | 168.41 | 24.3 |
| 12.9 | 0.74 | 0.61 | 0.72 | -0.11 | -0.02 | -0.12 | 3.78 | 3.97 | 3.88 | -0.11 | 0.05 | -0.05 | 1.521 | 1.274 | 166.63 | 23.8 |
| 13.0 | 0.35 | 0.35 | 0.47 | -0.16 | 0.05 | -0.01 | 3.75 | 3.71 | 3.96 | 0.03 | 0.08 | -0.05 | 1.452 | 1.311 | 172.78 | 24.9 |
| 13.1 | 0.20 | 0.43 | 0.66 | -0.16 | 0.02 | 0.11 | 3.76 | 3.56 | 3.84 | -0.03 | -0.03 | -0.01 | 1.445 | 1.288 | 170.97 | 24.4 |
| 13.2 | 0.09 | 0.42 | 0.31 | -0.16 | 0.04 | 0.02 | 3.60 | 3.53 | 3.73 | 0.13 | -0.01 | -0.01 | 1.397 | 1.296 | 173.38 | 24.8 |
| 13.3 | 0.08 | 0.34 | 0.17 | -0.15 | -0.05 | 0.18 | 3.47 | 3.45 | 3.45 | 0.08 | 0.02 | -0.12 | 1.353 | 1.279 | 172.36 | 24.6 |
| 13.4 | 0.05 | 0.25 | 0.14 | -0.11 | -0.05 | 0.08 | 3.53 | 3.49 | 3.32 | 0.04 | -0.09 | 0.05 | 1.340 | 1.286 | 174.60 | 24.8 |
| 13.5 | -0.26 | 0.11 | 0.11 | -0.25 | 0.14 | 0.09 | 3.40 | 3.39 | 3.24 | -0.02 | -0.20 | -0.07 | 1.290 | 1.296 | 177.27 | 25.5 |
| 13.6 | -0.01 | 0.31 | 0.12 | -0.21 | 0.09 | 0.07 | 3.20 | 3.18 | 3.07 | -0.05 | -0.10 | -0.03 | 1.283 | 1.228 | 169.22 | 23.7 |
| 13.7 | -0.23 | 0.07 | 0.19 | -0.22 | 0.16 | 0.14 | 3.13 | 3.34 | 3.09 | -0.02 | -0.07 | 0.03 | 1.265 | 1.260 | 175.02 | 24.8 |
| 13.8 | -0.29 | -0.08 | 0.04 | -0.15 | 0.06 | 0.05 | 3.07 | 2.92 | 3.02 | -0.09 | -0.11 | -0.01 | 1.203 | 1.249 | 174.69 | 25.0 |
| 13.9 | -0.25 | -0.10 | 0.12 | -0.17 | 0.06 | 0.10 | 2.78 | 2.90 | 3.07 | -0.05 | -0.13 | -0.04 | 1.191 | 1.224 | 172.43 | 24.5 |
| 14.0 | -0.31 | -0.02 | 0.00 | -0.10 | 0.18 | 0.15 | 2.73 | 2.78 | 3.05 | -0.10 | -0.05 | -0.01 | 1.172 | 1.217 | 172.74 | 24.5 |
| 14.1 | -0.29 | 0.01 | -0.01 | -0.10 | 0.14 | 0.12 | 2.59 | 2.76 | 2.79 | -0.01 | 0.03 | -0.02 | 1.144 | 1.185 | 169.40 | 23.9 |
| 14.2 | -0.23 | -0.02 | -0.09 | -0.10 | 0.13 | 0.19 | 2.55 | 2.69 | 2.83 | -0.06 | -0.02 | -0.08 | 1.136 | 1.184 | 170.38 | 23.9 |
| 14.5 | -0.23 | -0.12 | -0.17 | -0.16 | 0.17 | 0.19 | 2.29 | 2.61 | 2.58 | -0.02 | 0.00 | 0.08 | 1.078 | 1.156 | 169.95 | 24.0 |
| 15.0 | -0.17 | -0.21 | -0.17 | -0.12 | 0.13 | 0.15 | 2.23 | 2.19 | 2.28 | -0.04 | -0.01 | 0.07 | 1.015 | 1.102 | 167.47 | 23.2 |
| 15.5 | -0.27 | -0.14 | -0.17 | -0.13 | 0.18 | 0.13 | 2.12 | 2.00 | 2.04 | -0.03 | 0.06 | -0.02 | 0.966 | 1.062 | 166.89 | 22.8 |
| 16.0 | -0.45 | -0.17 | -0.16 | -0.18 | 0.12 | 0.12 | 1.91 | 1.88 | 1.83 | -0.10 | 0.10 | 0.01 | 0.903 | 1.037 | 168.14 | 23.4 |
| 16.5 | -0.45 | -0.13 | -0.13 | -0.14 | 0.09 | 0.14 | 1.61 | 1.68 | 1.63 | -0.06 | 0.06 | -0.02 | 0.843 | 0.974 | 162.90 | 22.7 |
| 17.0 | -0.37 | -0.12 | -0.10 | -0.13 | 0.13 | 0.10 | 1.47 | 1.58 | 1.63 | -0.14 | 0.07 | 0.10 | 0.829 | 0.941 | 162.19 | 22.3 |
| 17.5 | -0.39 | -0.18 | -0.13 | -0.07 | 0.04 | 0.07 | 1.24 | 1.52 | 1.49 | -0.08 | 0.09 | 0.13 | 0.775 | 0.914 | 162.16 | 22.9 |
| 18.0 | -0.29 | -0.22 | -0.20 | -0.05 | 0.05 | 0.06 | 1.14 | 1.33 | 1.40 | -0.11 | 0.09 | 0.12 | 0.732 | 0.880 | 160.63 | 23.0 |
| 18.5 | -0.23 | -0.27 | -0.30 | -0.02 | 0.02 | 0.04 | 1.08 | 1.18 | 1.18 | -0.13 | 0.08 | 0.13 | 0.675 | 0.850 | 159.42 | 23.9 |
| 19.0 | -0.30 | -0.26 | -0.28 | 0.01 | 0.01 | 0.00 | 0.94 | 1.00 | 1.00 | -0.09 | 0.12 | 0.10 | 0.608 | 0.806 | 155.16 | 25.2 |
| 19.5 | -0.26 | -0.24 | -0.24 | 0.01 | 0.00 | 0.00 | 0.82 | 0.87 | 0.90 | -0.08 | 0.08 | 0.08 | 0.570 | 0.758 | 149.89 | 25.2 |
| 20.0 | -0.20 | -0.20 | -0.20 | 0.00 | -0.01 | -0.03 | 0.70 | 0.78 | 0.79 | -0.06 | 0.08 | 0.05 | 0.539 | 0.701 | 142.08 | 24.8 |
| 20.5 | -0.13 | -0.16 | -0.13 | 0.04 | -0.02 | -0.03 | 0.59 | 0.68 | 0.73 | -0.06 | 0.10 | 0.05 | 0.519 | 0.640 | 132.94 | 23.8 |
| 21.0 | -0.09 | -0.11 | -0.11 | 0.02 | -0.04 | -0.02 | 0.53 | 0.56 | 0.59 | -0.04 | 0.06 | 0.05 | 0.483 | 0.580 | 123.38 | 23.8 |
| 21.5 | -0.02 | -0.03 | -0.05 | 0.04 | -0.04 | -0.03 | 0.45 | 0.52 | 0.53 | -0.04 | 0.04 | 0.03 | 0.483 | 0.516 | 112.50 | 21.6 |
| 22.0 | -0.03 | -0.03 | -0.03 | 0.02 | -0.03 | -0.02 | 0.39 | 0.43 | 0.45 | -0.03 | 0.04 | 0.02 | 0.445 | 0.477 | 106.28 | 23.1 |
| 22.5 | 0.04 | 0.05 | 0.02 | 0.02 | -0.04 | -0.01 | 0.35 | 0.39 | 0.43 | -0.03 | 0.03 | 0.02 | 0.462 | 0.423 | 96.44 | 20.2 |
| 23.0 | 0.09 | 0.07 | 0.06 | 0.02 | -0.03 | -0.02 | 0.31 | 0.35 | 0.35 | -0.02 | 0.02 | 0.02 | 0.459 | 0.368 | 85.87 | 18.9 |
| 23.5 | 0.15 | 0.12 | 0.12 | 0.02 | -0.02 | -0.02 | 0.27 | 0.32 | 0.33 | -0.02 | 0.03 | 0.02 | 0.478 | 0.317 | 75.61 | 16.2 |
| 24.0 | 0.20 | 0.15 | 0.15 | 0.02 | -0.02 | -0.03 | 0.23 | 0.27 | 0.28 | -0.01 | 0.02 | 0.02 | 0.488 | 0.267 | 65.04 | 14.7 |
| 24.5 | 0.23 | 0.19 | 0.19 | 0.02 | -0.02 | -0.02 | 0.22 | 0.24 | 0.24 | -0.01 | 0.01 | 0.01 | 0.507 | 0.230 | 57.12 | 12.8 |
| 25.0 | 0.25 | 0.22 | 0.22 | 0.02 | -0.02 | -0.02 | 0.19 | 0.22 | 0.21 | 0.00 | 0.00 | 0.00 | 0.521 | 0.199 | 50.54 | 11.5 |

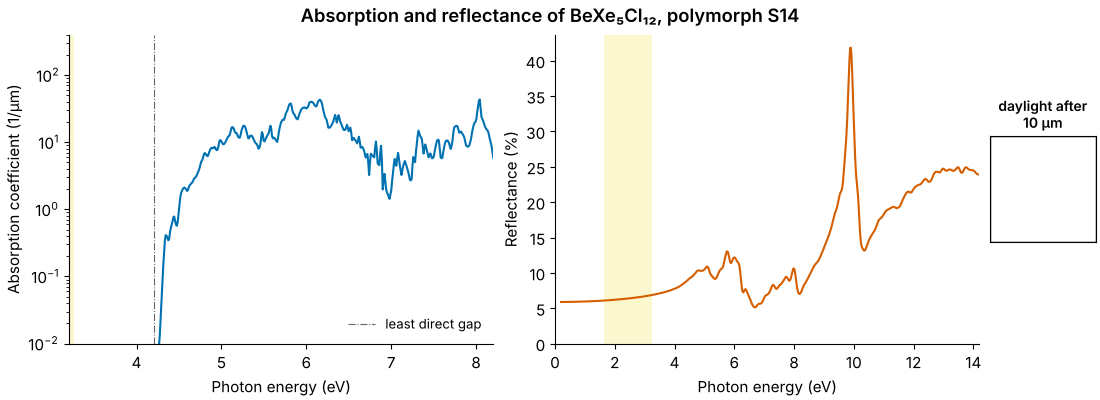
The absorption coefficient of the mean permittivity (left), and the reflectance face on as a mean over polarisations, smoothed by 0.05 eV (middle), moved up by 1.40 eV to HSE06's gap. Yellow marks the visible range. The square is the colour of daylight after 10 µm of the crystal, with no loss to reflection.

Daylight that has passed 10 µm of the crystal has the CIELAB coordinates L* 100, a* 0, b* 0, which is colourless. With no shift it has L* 100, a* -3, b* 6, which is pale yellow-green. Daylight and the eye are the CIE's standards, D65 and the observer of 1931. Excitons, which are left out, absorb below the gap, and so could colour it.

These are the most prominent peaks of the mean ε₂ between bands below 14 eV, after smoothing by 0.1 eV. The shares are those of the transitions within 0.25 eV of each, by the shells on which they start and end.

| Energy (eV) | ε₂ | Largest shares |
| --- | --- | --- |
| 5.20 | 0.96 | Cl p → Cl p 64% and Xe p → Cl p 24% |
| 6.02 | 1.90 | Xe p → Cl p 75% and Cl p → Cl p 12% |
| 8.02 | 0.85 | Cl p → Cl p 80% |
| 9.86 | 7.32 | Cl p → Cl p 63% |
| 12.12 | 4.23 | Xe p → Xe d 23%, Cl p → Xe d 17% and Xe p → Cl p 10% |

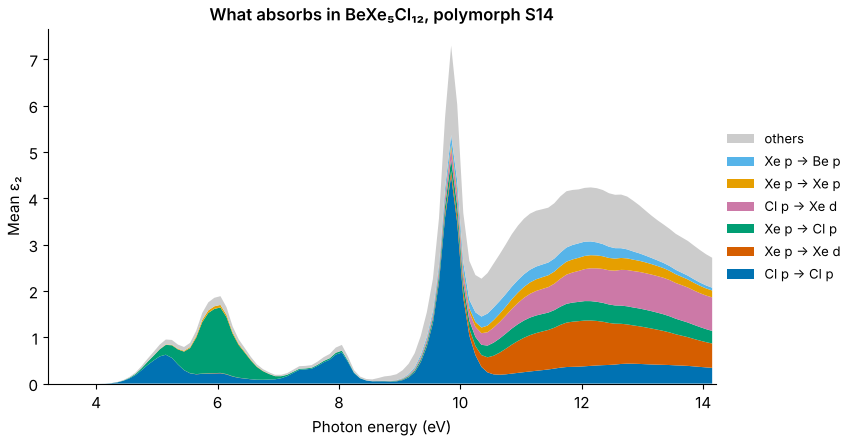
The mean ε₂, moved up by 1.40 eV to HSE06's gap, smoothed by 0.1 eV and split by the shells on which its transitions start and end. The shares are those at the coarser mesh's points, by the states' weights in the atoms' spheres.

#### Energy loss and films

A fast electron loses energy in proportion to −Im(1/ε), which peaks at a plasmon, where ε₁ passes through zero. A peak at which ε₁ stays far from zero comes from transitions between bands, and the main plasmon can lie above the range shown. Local fields, which are left out, move such peaks, and transitions above 30 eV count here only by their static part. The curve is highest near the end of its range, and isn't reliable there, since local fields can damp such a rise strongly and the calculated bands are running out.

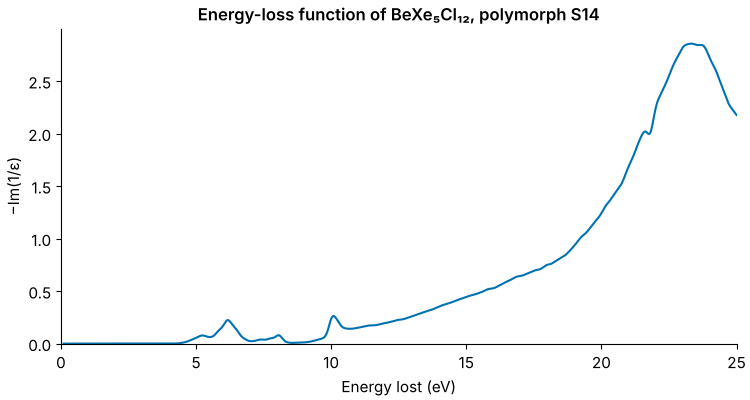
The loss function of the mean permittivity, as fast electrons would see it at small angles, moved up by 1.40 eV to HSE06's gap, smoothed by 0.1 eV.

| Peak (eV) | −Im(1/ε) | ε₁ there | ε₂ there |
| --- | --- | --- | --- |
| 23.32 | 2.86 | 0.11 | 0.31 |

A free-standing film of thickness d passes the share |(1 − r²) e^(iδ) / (1 − r² e^(2iδ))|² of the light, with r = (√ε − 1)/(√ε + 1) and δ = 2π √ε d/λ. The table gives it in %, for the mean permittivity.

| Wavelength (nm) | 50 nm | 200 nm | 1000 nm |
| --- | --- | --- | --- |
| 193 | 41.4 | 3.1 | 0.0 |
| 248 | 51.1 | 10.5 | 0.0 |
| 355 | 75.2 | 99.1 | 84.4 |
| 405 | 77.5 | 81.9 | 78.0 |
| 486 | 81.3 | 79.6 | 97.9 |
| 589 | 85.4 | 95.6 | 82.0 |
| 656 | 87.5 | 100.0 | 98.9 |
| 1064 | 94.4 | 81.0 | 97.6 |
| 1550 | 97.2 | 79.8 | 96.4 |
| 2500 | 98.9 | 87.4 | 84.4 |

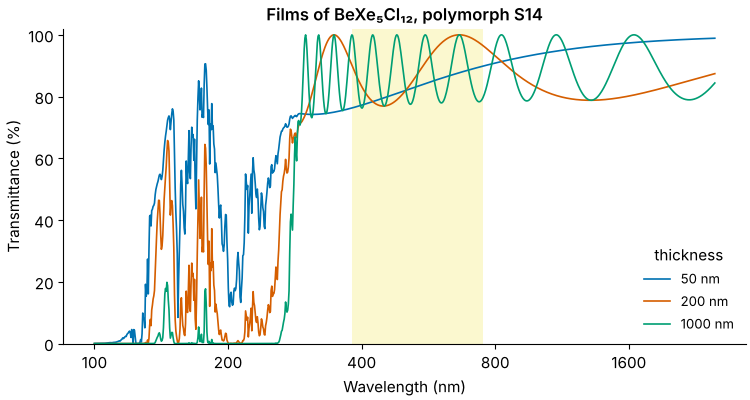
The transmittance of free-standing films of fine grains, with their interference fringes, moved up by 1.40 eV to HSE06's gap. Yellow marks the visible range.

#### Refractive index

Under the gap the principal indices are the roots of the tensor's eigenvalues, and the birefringence is the greatest less the least. The lattice's part, which lowers the index in the infrared, is left out.

| Wavelength (nm) | Least | Middle | Greatest | Mean | Birefringence |
| --- | --- | --- | --- | --- | --- |
| 355 | 1.633 | 1.681 | 1.859 | 1.724 | 0.227 |
| 405 | 1.616 | 1.659 | 1.822 | 1.699 | 0.206 |
| 486 | 1.602 | 1.641 | 1.791 | 1.678 | 0.189 |
| 589 | 1.593 | 1.629 | 1.771 | 1.664 | 0.178 |
| 656 | 1.589 | 1.624 | 1.764 | 1.659 | 0.174 |
| 1064 | 1.580 | 1.613 | 1.745 | 1.646 | 0.165 |
| 1550 | 1.577 | 1.610 | 1.740 | 1.642 | 0.163 |
| 2500 | 1.576 | 1.608 | 1.737 | 1.640 | 0.161 |
| 5000 | 1.575 | 1.607 | 1.735 | 1.639 | 0.161 |

The Abbe number is (n₅₈₉ − 1)/(n₄₈₆ − n₆₅₆) = 0.6643/0.01893 = 35. Infrared phonons and excitons, which are missing, would both lower it.

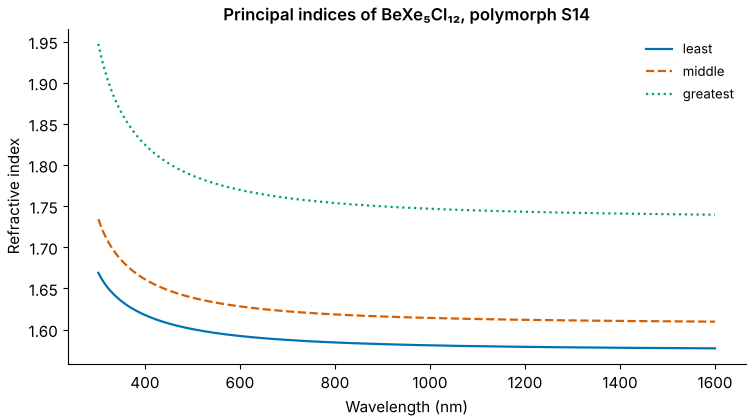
The three principal refractive indices where the crystal doesn't absorb by direct transitions, moved up by 1.40 eV to HSE06's gap. The lattice's part is left out.

Up to 3.15 eV the mean permittivity fits Sellmeier's form n² = 1.9047 + 0.7861 λ²/(λ² − 0.03385), with λ in µm, and misses by 1.3e-04 as a root mean square. From it come the group index, n − λ dn/dλ, and the dispersion of the group velocity, λ³/(2πc²) d²n/dλ². The lattice's part, which turns the dispersion negative in the infrared, is left out.

| Wavelength (nm) | Index | Group index | Dispersion (fs²/mm) |
| --- | --- | --- | --- |
| 405 | 1.702 | 1.853 | 429 |
| 486 | 1.680 | 1.771 | 284 |
| 589 | 1.666 | 1.723 | 200 |
| 656 | 1.661 | 1.705 | 169 |
| 1064 | 1.648 | 1.663 | 89 |
| 1550 | 1.644 | 1.651 | 58 |
| 2500 | 1.642 | 1.644 | 35 |

#### Error bars

Each value was found again from the coarser mesh's spectrum, and with the gap raised by its own error bar. Its error bar is the root of the sum of the two changes' squares. That covers the sampling of the Brillouin zone alone, and not along a₂ and a₃, where both meshes have the same count. The last column has each value with r²SCAN+rVV10's own gap, and so shows how much it hangs on the functional. Neither covers excitons, local fields or the lattice's motion.

|  | Finer mesh | Coarser mesh | Gap raised by its error bar | ± | With no shift |
| --- | --- | --- | --- | --- | --- |
| Mean electronic permittivity after the shift | 2.691 | 2.713 | 2.691 | 0.023 | 2.956 |
| Least principal permittivity | 2.480 | 2.493 | 2.480 | 0.013 | 2.683 |
| Greatest principal permittivity | 3.010 | 3.050 | 3.010 | 0.039 | 3.368 |
| Mean index at 589 nm | 1.6643 | 1.6714 | 1.6643 | 0.0071 | 1.7682 |
| Birefringence at 589 nm without local fields | 0.1783 | 0.1853 | 0.1783 | 0.0070 | 0.2408 |
| Abbe number | 35.1 | 34.9 | 35.1 | 0.2 | 16.4 |
| Energy at which absorption first reaches 1 per µm (eV) | 4.501 | 4.401 | 4.501 | 0.100 | 3.116 |
| Absorption 0.5 eV above the least direct gap (1/µm) | 3.10 | 3.09 | 3.10 | 0.01 | 2.14 |
| Absorption 1 eV above the least direct gap (1/µm) | 11.69 | 12.19 | 11.69 | 0.49 | 8.34 |
| Reflectance at 589 nm (%) | 6.23 | 6.33 | 6.23 | 0.10 | 7.72 |

The error bar of HSE06's gaps is the 0.0002 eV between its two meshes, and covers the mesh alone.

#### Limits

The shift rests on HSE06. Another hybrid can give another gap, which the error bars don't cover.

Local fields differ between the axes, so they can change the birefringence by far more than its error bar here. A self-consistent response to a field includes them, and this spectrum doesn't.

HSE06's gap may not have fully settled, since a run with more cycles gives a slightly different one. The error bars don't cover that.



Further known sources of error: the limited number of empty bands.

## Carrier masses of BeXe5Cl12 (S14)

The bands are VASP's, in r²SCAN, with a Hubbard U where the polymorph has one.

The values are those of state S14, which stands for the polymorph.

### The bands

The cell, in Å, is the one relaxed in r²SCAN+rVV10, with 36 atoms. Tensors below are in its Cartesian frame, directions in square brackets are the nearest short multiples of its vectors, within 8°, and k-points are fractions of its reciprocal vectors.

```
    5.1470    -0.0052     0.0624
    1.0126    14.5732    -0.0670
    1.3740     5.3174    17.1245
```

The density was found in r²SCAN without spin–orbit coupling, in VASP, with plane waves to 500 eV on a 5×2×2 mesh. rVV10, which serves the forces, is left out.

VASP printed these iterations, with the energy, its change and the residuals:

```
       N       E                     dE             d eps       ncg     rms          rms(c)
DAV:   1    -0.403178185937E+03   -0.40318E+03   -0.60201E+00  4016   0.757E+00    0.394E+00
DAV:   2    -0.403148796839E+03    0.29389E-01   -0.17462E-01  4512   0.105E+00    0.241E+00
DAV:   3    -0.403147142467E+03    0.16544E-02   -0.78985E-02  4432   0.647E-01    0.428E-01
DAV:   4    -0.403147385000E+03   -0.24253E-03   -0.79110E-03  4352   0.235E-01    0.171E-01
DAV:   5    -0.403147145559E+03    0.23944E-03   -0.12338E-03  4560   0.872E-02    0.946E-02
DAV:   6    -0.403147140990E+03    0.45689E-05   -0.30221E-04  4104   0.513E-02    0.240E-02
DAV:   7    -0.403147145265E+03   -0.42751E-05   -0.94524E-05  3064   0.264E-02    0.145E-02
DAV:   8    -0.403147140649E+03    0.46169E-05   -0.23894E-05  2400   0.163E-02
   1 F= -.40314714E+03 E0= -.40314714E+03  d E =-.650876E-12
```

Transport needs the bands' slopes within a few kT of each edge, which a uniform mesh smooths over where a valley is narrow. So the levels were found on an 8×4×4 mesh. No band bends sharply enough near an edge to need a finer spacing there. The mesh has 68 distinct k-points. 27 valence and 10 conduction bands come within 1.2 eV of the edges, and BoltzTraP2 fitted each by a Fourier series that reaches 127 Å in real space. The density, the levels and the fit took 3292 s on 16 CPUs (Intel Xeon).

These are the levels in eV that VASP returned at those k-points, beginning with the nearest to either edge. V1 is the highest valence level and C1 the lowest conduction level.

| k | V3 | V2 | V1 | C1 | C2 | C3 |
| --- | --- | --- | --- | --- | --- | --- |
| (0.5, 0, 0.25) | −1.7063 | −1.7003 | −1.5838 | 1.2322 | 1.3202 | 1.4060 |
| (0.5, 0, 0.5) | −1.7060 | −1.7017 | −1.5838 | 1.2322 | 1.3205 | 1.4060 |
| (0, 0.5, 0.5) | −1.8416 | −1.8001 | −1.7510 | 1.1851 | 1.2911 | 1.3886 |
| (0.5, 0, 0) | −1.7072 | −1.6988 | −1.5839 | 1.2323 | 1.3200 | 1.4061 |
| (0, 0.25, 0.5) | −1.8386 | −1.7923 | −1.7571 | 1.1852 | 1.2909 | 1.3868 |
| (0, 0, 0.5) | −1.8359 | −1.7793 | −1.7685 | 1.1853 | 1.2905 | 1.3850 |
| (0, 0.5, 0.25) | −1.8400 | −1.7986 | −1.7509 | 1.1854 | 1.2911 | 1.3898 |
| (0, 0.25, −0.25) | −1.8372 | −1.7909 | −1.7570 | 1.1855 | 1.2908 | 1.3880 |
| (0, 0.25, 0.25) | −1.8402 | −1.7911 | −1.7563 | 1.1856 | 1.2907 | 1.3868 |
| (0.5, 0.25, 0) | −1.7089 | −1.7016 | −1.5844 | 1.2322 | 1.3204 | 1.4060 |
| (0.5, 0.25, 0.5) | −1.7067 | −1.7027 | −1.5844 | 1.2324 | 1.3204 | 1.4060 |
| (0.5, 0.25, −0.25) | −1.7077 | −1.7036 | −1.5844 | 1.2321 | 1.3206 | 1.4060 |
| (0, 0, 0.25) | −1.8374 | −1.7779 | −1.7680 | 1.1857 | 1.2904 | 1.3851 |
| (0.5, 0.25, 0.25) | −1.7081 | −1.7008 | −1.5845 | 1.2325 | 1.3201 | 1.4060 |
| (0, 0.5, 0) | −1.8387 | −1.7972 | −1.7508 | 1.1858 | 1.2911 | 1.3909 |
| (0, 0.25, 0) | −1.8388 | −1.7898 | −1.7562 | 1.1860 | 1.2907 | 1.3881 |
| (0, 0, 0) | −1.8387 | −1.7765 | −1.7675 | 1.1862 | 1.2903 | 1.3851 |
| (0.5, 0.5, 0) | −1.7090 | −1.7062 | −1.5850 | 1.2321 | 1.3208 | 1.4059 |
| (0.5, 0.5, 0.25) | −1.7091 | −1.7040 | −1.5851 | 1.2323 | 1.3206 | 1.4060 |
| (0.5, 0.5, 0.5) | −1.7087 | −1.7028 | −1.5851 | 1.2326 | 1.3203 | 1.4061 |
| (0.125, 0.5, 0.5) | −1.8376 | −1.7890 | −1.7524 | 1.1868 | 1.2963 | 1.3947 |
| (0.125, 0.5, 0.25) | −1.8361 | −1.7917 | −1.7534 | 1.1873 | 1.2965 | 1.3957 |
| (0.125, 0.5, −0.25) | −1.8369 | −1.7884 | −1.7511 | 1.1873 | 1.2965 | 1.3949 |
| (0.125, −0.25, 0.5) | −1.8368 | −1.7817 | −1.7565 | 1.1873 | 1.2965 | 1.3925 |
| (0.125, −0.25, −0.25) | −1.8376 | −1.7801 | −1.7556 | 1.1876 | 1.2964 | 1.3923 |
| (0.125, 0.5, 0) | −1.8356 | −1.7910 | −1.7520 | 1.1878 | 1.2967 | 1.3960 |
| (0.125, 0.25, 0.5) | −1.8362 | −1.7870 | −1.7558 | 1.1880 | 1.2960 | 1.3932 |
| (0.125, −0.25, 0.25) | −1.8367 | −1.7833 | −1.7572 | 1.1880 | 1.2967 | 1.3932 |
| (0.125, 0.25, 0.25) | −1.8367 | −1.7886 | −1.7572 | 1.1882 | 1.2958 | 1.3939 |
| (0.125, 0.25, −0.25) | −1.8353 | −1.7867 | −1.7549 | 1.1882 | 1.2965 | 1.3936 |
| (0.125, −0.25, 0) | −1.8375 | −1.7816 | −1.7562 | 1.1883 | 1.2965 | 1.3930 |
| (0.125, 0, 0.5) | −1.8360 | −1.7758 | −1.7631 | 1.1885 | 1.2964 | 1.3909 |
| (0.125, 0, −0.25) | −1.8363 | −1.7744 | −1.7628 | 1.1885 | 1.2963 | 1.3911 |
| (0.125, 0.25, 0) | −1.8355 | −1.7883 | −1.7562 | 1.1885 | 1.2962 | 1.3943 |
| (0.125, 0, 0.25) | −1.8372 | −1.7768 | −1.7641 | 1.1889 | 1.2960 | 1.3913 |
| (0.125, 0, 0) | −1.8374 | −1.7753 | −1.7638 | 1.1890 | 1.2959 | 1.3914 |
| (0.25, 0.5, 0.5) | −1.8017 | −1.7658 | −1.7445 | 1.1981 | 1.3092 | 1.4050 |
| (0.25, −0.25, −0.25) | −1.8052 | −1.7597 | −1.7452 | 1.1982 | 1.3092 | 1.4035 |
| (0.25, −0.25, 0.5) | −1.8068 | −1.7610 | −1.7434 | 1.1984 | 1.3093 | 1.4041 |
| (0.25, 0.5, 0.25) | −1.8012 | −1.7692 | −1.7456 | 1.1987 | 1.3093 | 1.4055 |
| (0.25, 0.5, −0.25) | −1.8017 | −1.7658 | −1.7450 | 1.1988 | 1.3087 | 1.4045 |
| (0.25, −0.25, 0) | −1.8050 | −1.7618 | −1.7463 | 1.1990 | 1.3089 | 1.4037 |
| (0.25, 0, −0.25) | −1.8080 | −1.7562 | −1.7503 | 1.1992 | 1.3084 | 1.4030 |
| (0.25, 0.25, 0.25) | −1.8029 | −1.7657 | −1.7502 | 1.1992 | 1.3084 | 1.4045 |
| (0.25, 0, 0) | −1.8076 | −1.7561 | −1.7532 | 1.1993 | 1.3085 | 1.4031 |
| (0.25, 0.5, 0) | −1.8014 | −1.7695 | −1.7461 | 1.1993 | 1.3088 | 1.4051 |
| (0.25, −0.25, 0.25) | −1.8069 | −1.7630 | −1.7446 | 1.1993 | 1.3089 | 1.4043 |
| (0.25, 0.25, 0.5) | −1.8034 | −1.7631 | −1.7487 | 1.1995 | 1.3078 | 1.4041 |
| (0.25, 0.25, 0) | −1.8032 | −1.7685 | −1.7490 | 1.1996 | 1.3085 | 1.4044 |
| (0.25, 0, 0.25) | −1.8101 | −1.7577 | −1.7506 | 1.1998 | 1.3080 | 1.4033 |
| (0.25, 0, 0.5) | −1.8101 | −1.7572 | −1.7484 | 1.1998 | 1.3080 | 1.4032 |
| (0.25, 0.25, −0.25) | −1.8041 | −1.7653 | −1.7478 | 1.1998 | 1.3079 | 1.4040 |
| (0.375, 0, 0) | −1.7532 | −1.7321 | −1.6407 | 1.2192 | 1.3180 | 1.4095 |
| (0.375, −0.25, 0) | −1.7540 | −1.7296 | −1.6419 | 1.2193 | 1.3185 | 1.4097 |
| (0.375, −0.25, −0.25) | −1.7523 | −1.7282 | −1.6418 | 1.2193 | 1.3185 | 1.4103 |
| (0.375, 0, 0.25) | −1.7551 | −1.7311 | −1.6409 | 1.2194 | 1.3180 | 1.4096 |
| (0.375, 0.25, 0.25) | −1.7537 | −1.7366 | −1.6418 | 1.2196 | 1.3185 | 1.4102 |
| (0.375, 0.25, 0.5) | −1.7541 | −1.7352 | −1.6419 | 1.2196 | 1.3184 | 1.4105 |
| (0.375, 0.5, −0.25) | −1.7547 | −1.7321 | −1.6429 | 1.2196 | 1.3189 | 1.4106 |
| (0.375, 0, −0.25) | −1.7524 | −1.7312 | −1.6405 | 1.2197 | 1.3174 | 1.4101 |
| (0.375, 0.5, 0.5) | −1.7529 | −1.7303 | −1.6429 | 1.2197 | 1.3190 | 1.4110 |
| (0.375, 0, 0.5) | −1.7539 | −1.7301 | −1.6406 | 1.2199 | 1.3175 | 1.4101 |
| (0.375, −0.25, 0.5) | −1.7520 | −1.7265 | −1.6417 | 1.2199 | 1.3180 | 1.4105 |
| (0.375, 0.25, 0) | −1.7536 | −1.7378 | −1.6414 | 1.2200 | 1.3179 | 1.4101 |
| (0.375, 0.25, −0.25) | −1.7540 | −1.7365 | −1.6415 | 1.2200 | 1.3178 | 1.4104 |
| (0.375, −0.25, 0.25) | −1.7535 | −1.7279 | −1.6417 | 1.2200 | 1.3180 | 1.4099 |
| (0.375, 0.5, 0) | −1.7547 | −1.7341 | −1.6426 | 1.2201 | 1.3184 | 1.4103 |
| (0.375, 0.5, 0.25) | −1.7525 | −1.7324 | −1.6427 | 1.2202 | 1.3185 | 1.4106 |

BoltzTraP2 returned −1.5839 eV for the valence band's top and 1.1851 eV for the conduction band's bottom. Their difference is a gap of 2.769 eV, against 2.794 eV in the run that relaxed the cell, which had rVV10 and other settings. A semilocal gap is too narrow, and a hybrid functional widens it by mixing in exact exchange. In separate runs in our DFT code, the dielectric-dependent hybrid of r²SCAN made this state's gap 3.630 eV wider than r²SCAN did, so for transport the two sides were moved that much further apart. That matters only for carriers that heat excites across it, and leaves the masses as they are.

A series can swing between its points, so 40 further k-points beside the edges were calculated and kept out of the fit:

| k | V1 calculated | V1 fitted | C1 calculated | C1 fitted |
| --- | --- | --- | --- | --- |
| (0.004, −0.018, 0.489) | −1.7684 | −1.7684 | 1.1853 | 1.1853 |
| (−0.02, −0.013, −0.472) | −1.7683 | −1.7679 | 1.1854 | 1.1854 |
| (−0.012, 0.048, 0.429) | −1.7675 | −1.7675 | 1.1854 | 1.1854 |
| (−0.051, 0.088, −0.443) | −1.7663 | −1.7643 | 1.1858 | 1.1858 |
| (0.004, 0.232, 0.239) | −1.7571 | −1.7573 | 1.1857 | 1.1857 |
| (−0.02, 0.237, 0.278) | −1.7571 | −1.7568 | 1.1856 | 1.1856 |
| (−0.012, 0.298, 0.179) | −1.7543 | −1.7538 | 1.1858 | 1.1857 |
| (−0.051, 0.338, 0.307) | −1.7533 | −1.7518 | 1.1856 | 1.1855 |
| (0.004, 0.232, 0.489) | −1.7578 | −1.7580 | 1.1852 | 1.1852 |
| (−0.02, 0.237, −0.472) | −1.7580 | −1.7578 | 1.1852 | 1.1852 |
| (−0.012, 0.298, 0.429) | −1.7550 | −1.7546 | 1.1852 | 1.1852 |
| (−0.051, 0.338, −0.443) | −1.7545 | −1.7530 | 1.1854 | 1.1853 |
| (0.004, 0.232, −0.261) | −1.7578 | −1.7579 | 1.1855 | 1.1855 |
| (−0.02, 0.237, −0.222) | −1.7579 | −1.7577 | 1.1857 | 1.1856 |
| (−0.012, 0.298, −0.321) | −1.7554 | −1.7550 | 1.1853 | 1.1853 |
| (−0.051, 0.338, −0.193) | −1.7544 | −1.7530 | 1.1859 | 1.1859 |
| (0.004, 0.482, 0.239) | −1.7509 | −1.7509 | 1.1855 | 1.1854 |
| (−0.02, 0.487, 0.278) | −1.7507 | −1.7505 | 1.1854 | 1.1854 |
| (−0.012, −0.452, 0.179) | −1.7510 | −1.7508 | 1.1856 | 1.1856 |
| (−0.051, −0.412, 0.307) | −1.7514 | −1.7499 | 1.1855 | 1.1855 |
| (−0.496, −0.018, −0.011) | −1.5839 | −1.5839 | 1.2323 | 1.2323 |
| (0.48, −0.013, 0.028) | −1.5854 | −1.5852 | 1.2319 | 1.2319 |
| (0.488, 0.048, −0.071) | −1.5845 | −1.5843 | 1.2322 | 1.2321 |
| (0.449, 0.088, 0.057) | −1.5940 | −1.5930 | 1.2298 | 1.2298 |
| (−0.496, −0.018, 0.239) | −1.5839 | −1.5838 | 1.2322 | 1.2322 |
| (0.48, −0.013, 0.278) | −1.5853 | −1.5852 | 1.2318 | 1.2318 |
| (0.488, 0.048, 0.179) | −1.5845 | −1.5843 | 1.2321 | 1.2321 |
| (0.449, 0.088, 0.307) | −1.5940 | −1.5931 | 1.2297 | 1.2297 |
| (−0.496, −0.018, 0.489) | −1.5838 | −1.5838 | 1.2322 | 1.2322 |
| (0.48, −0.013, −0.472) | −1.5853 | −1.5852 | 1.2319 | 1.2319 |
| (0.488, 0.048, 0.429) | −1.5844 | −1.5843 | 1.2321 | 1.2321 |
| (0.449, 0.088, −0.443) | −1.5939 | −1.5931 | 1.2298 | 1.2298 |
| (−0.496, 0.232, −0.011) | −1.5844 | −1.5844 | 1.2321 | 1.2322 |
| (0.48, 0.237, 0.028) | −1.5859 | −1.5855 | 1.2319 | 1.2319 |
| (0.488, 0.298, −0.071) | −1.5852 | −1.5850 | 1.2320 | 1.2320 |
| (0.449, 0.338, 0.057) | −1.5948 | −1.5940 | 1.2300 | 1.2300 |
| (−0.496, 0.232, 0.239) | −1.5845 | −1.5845 | 1.2324 | 1.2325 |
| (0.48, 0.237, 0.278) | −1.5859 | −1.5856 | 1.2321 | 1.2321 |
| (0.488, 0.298, 0.179) | −1.5852 | −1.5851 | 1.2323 | 1.2323 |
| (0.449, 0.338, 0.307) | −1.5949 | −1.5942 | 1.2301 | 1.2300 |

Over all the bands, weighted by how near each level is to its edge, the root mean square miss is 0.7 meV. The series doesn't overshoot the calculated edges.

### Valleys and band edges

A valley is a minimum of a band's distance from the gap. Minima with a barrier of under 15 meV between them count as one valley, which is placed at a point of symmetry if it holds one, and its depth is that of its lowest point. These lie within 0.3 eV of their edge. Copies are those that symmetry makes, less any that are joined in that way, and more copies or bands hold more carriers at the same energy.

| Carriers | k | Depth (eV) | Copies | Bands |
| --- | --- | --- | --- | --- |
| holes | (0.5, 0, 0.5) | 0.000 | 1 | 1 |
| holes | (0.5, 0, 0) | 0.115 | 1 | 1 |
| holes | (0.5, 0, 0.5) | 0.122 | 1 | 1 |
| holes | (0.5, 0.5, 0) | 0.132 | 1 | 1 |
| holes | (0.5, 0, 0) | 0.142 | 1 | 1 |
| holes | (0.5, 0, 0.5) | 0.190 | 1 | 1 |
| holes | (0.5, 0.5, 0.5) | 0.221 | 1 | 1 |
| holes | (0.5, 0, 0.5) | 0.232 | 1 | 1 |
| holes | (0.5, 0, 0.5) | 0.254 | 1 | 1 |
| holes | (0.5, 0, 0) | 0.280 | 1 | 1 |
| electrons | (0, 0.5, 0.5) | 0.000 | 1 | 1 |
| electrons | (0, 0, 0) | 0.105 | 1 | 1 |
| electrons | (0, 0, 0.5) | 0.200 | 1 | 1 |
| electrons | (0.5, 0, 0) | 0.227 | 1 | 1 |
| electrons | (0.5, 0.5, 0) | 0.267 | 1 | 1 |

The highest valence band is 0.18 eV wide among the calculated points, and the lowest conduction band 0.05 eV.

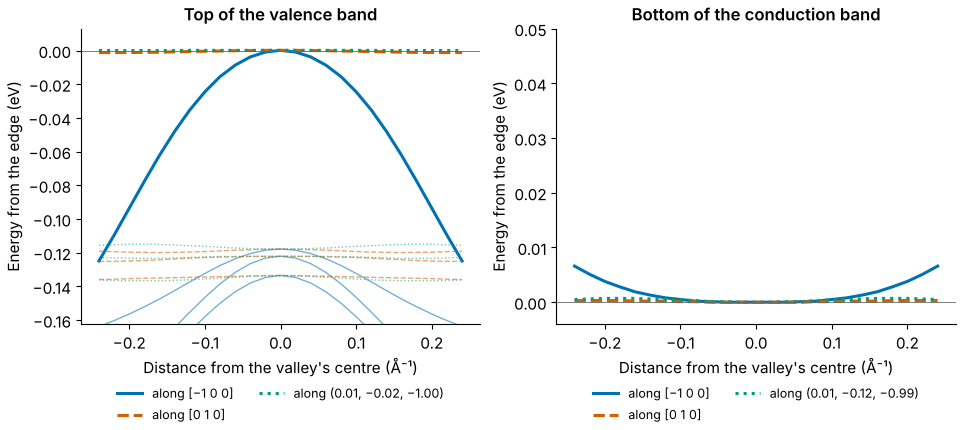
The interpolated bands of BeXe5Cl12 (S14) near each edge, in r²SCAN, along the three principal axes of that side's conductivity. Thick lines are the band at the edge, and thin ones any of the next three that come into view. The two panels have their own scales.

The band at the holes' edge, in eV from that edge, through k = (0.5, 0, 0.5):

| Distance (Å⁻¹) | Along [−1 0 0] | Along [0 1 0] | Along (0.01, −0.02, −1.00) |
| --- | --- | --- | --- |
| −0.24 | −0.1249 | −0.0012 | 0.0000 |
| −0.22 | −0.1096 | −0.0012 | 0.0000 |
| −0.20 | −0.0936 | −0.0012 | 0.0000 |
| −0.18 | −0.0776 | −0.0011 | 0.0000 |
| −0.16 | −0.0622 | −0.0010 | 0.0000 |
| −0.14 | −0.0480 | −0.0008 | 0.0000 |
| −0.12 | −0.0353 | −0.0006 | 0.0001 |
| −0.10 | −0.0245 | −0.0004 | 0.0001 |
| −0.08 | −0.0155 | −0.0003 | 0.0001 |
| −0.06 | −0.0087 | −0.0001 | 0.0001 |
| −0.04 | −0.0038 | 0.0000 | 0.0001 |
| −0.02 | −0.0009 | 0.0001 | 0.0001 |
| 0.00 | 0.0001 | 0.0001 | 0.0001 |
| 0.02 | −0.0009 | 0.0001 | 0.0001 |
| 0.04 | −0.0038 | 0.0000 | 0.0001 |
| 0.06 | −0.0087 | −0.0001 | 0.0001 |
| 0.08 | −0.0155 | −0.0003 | 0.0001 |
| 0.10 | −0.0245 | −0.0004 | 0.0001 |
| 0.12 | −0.0353 | −0.0006 | 0.0001 |
| 0.14 | −0.0480 | −0.0008 | 0.0000 |
| 0.16 | −0.0622 | −0.0010 | 0.0000 |
| 0.18 | −0.0776 | −0.0011 | 0.0000 |
| 0.20 | −0.0936 | −0.0012 | 0.0000 |
| 0.22 | −0.1096 | −0.0012 | 0.0000 |
| 0.24 | −0.1249 | −0.0012 | 0.0000 |

Its rise is its mean move away from the gap at ±0.04 Å⁻¹, and a parabola has m/mₑ = 3.81 eV Å² × k² over that rise. These masses are the fitted series' at this one point, and the next section's average over all the warm carriers.

| Along | Rise (meV) | Mass (mₑ) |
| --- | --- | --- |
| [−1 0 0] | 3.90 | 1.6 |
| [0 1 0] | 0.10 | flat |
| (0.01, −0.02, −1.00) | 0.00 | flat |

The band at the electrons' edge, in eV from that edge, through k = (0, 0.5, 0.5):

| Distance (Å⁻¹) | Along [−1 0 0] | Along [0 1 0] | Along (0.01, −0.12, −0.99) |
| --- | --- | --- | --- |
| −0.24 | 0.0066 | 0.0003 | 0.0005 |
| −0.22 | 0.0051 | 0.0003 | 0.0006 |
| −0.20 | 0.0038 | 0.0003 | 0.0007 |
| −0.18 | 0.0028 | 0.0003 | 0.0007 |
| −0.16 | 0.0019 | 0.0002 | 0.0007 |
| −0.14 | 0.0013 | 0.0002 | 0.0006 |
| −0.12 | 0.0008 | 0.0002 | 0.0005 |
| −0.10 | 0.0005 | 0.0001 | 0.0004 |
| −0.08 | 0.0002 | 0.0001 | 0.0003 |
| −0.06 | 0.0001 | 0.0000 | 0.0001 |
| −0.04 | 0.0000 | 0.0000 | 0.0001 |
| −0.02 | 0.0000 | 0.0000 | 0.0000 |
| 0.00 | 0.0000 | 0.0000 | 0.0000 |
| 0.02 | 0.0000 | 0.0000 | 0.0000 |
| 0.04 | 0.0000 | 0.0000 | 0.0001 |
| 0.06 | 0.0001 | 0.0000 | 0.0001 |
| 0.08 | 0.0002 | 0.0001 | 0.0003 |
| 0.10 | 0.0005 | 0.0001 | 0.0004 |
| 0.12 | 0.0008 | 0.0002 | 0.0005 |
| 0.14 | 0.0013 | 0.0002 | 0.0006 |
| 0.16 | 0.0019 | 0.0002 | 0.0007 |
| 0.18 | 0.0028 | 0.0003 | 0.0007 |
| 0.20 | 0.0038 | 0.0003 | 0.0007 |
| 0.22 | 0.0051 | 0.0003 | 0.0006 |
| 0.24 | 0.0066 | 0.0003 | 0.0005 |

Its rises and masses are found in the same way.

| Along | Rise (meV) | Mass (mₑ) |
| --- | --- | --- |
| [−1 0 0] | 0.00 | flat |
| [0 1 0] | 0.00 | flat |
| (0.01, −0.12, −0.99) | 0.10 | flat |

### Effective masses

The mass that counts for conduction averages over every valley and band that the carriers occupy. With one time τ between collisions, σ = ne²τ/m, so the calculated σ/τ and n give the tensor 1/m without any knowledge of τ.

For holes at 300 K, BoltzTraP2 returned these densities and conductivities, with σ/τ in 10¹⁶ S/(m s):

| Fermi level into the band (eV) | Holes per cm³ | xx | xy | xz | yy | yz | zz |
| --- | --- | --- | --- | --- | --- | --- | --- |
| −0.260 | 1.02×10¹⁶ | 0.0174 | 0.0000 | 0.0002 | 0.0000 | 0.0000 | 0.0000 |
| −0.240 | 2.20×10¹⁶ | 0.0378 | 0.0000 | 0.0005 | 0.0000 | 0.0000 | 0.0000 |
| −0.220 | 4.77×10¹⁶ | 0.0819 | −0.0001 | 0.0010 | 0.0001 | 0.0000 | 0.0000 |
| −0.200 | 1.03×10¹⁷ | 0.1774 | −0.0002 | 0.0022 | 0.0002 | 0.0000 | 0.0000 |
| −0.180 | 2.24×10¹⁷ | 0.3844 | −0.0004 | 0.0047 | 0.0005 | 0.0000 | 0.0001 |
| −0.160 | 4.85×10¹⁷ | 0.8327 | −0.0008 | 0.0101 | 0.0010 | 0.0000 | 0.0002 |
| −0.140 | 1.05×10¹⁸ | 1.8019 | −0.0017 | 0.0219 | 0.0022 | −0.0001 | 0.0005 |
| −0.120 | 2.27×10¹⁸ | 3.8917 | −0.0037 | 0.0472 | 0.0048 | −0.0001 | 0.0010 |
| −0.100 | 4.88×10¹⁸ | 8.3699 | −0.0080 | 0.1015 | 0.0102 | −0.0002 | 0.0022 |
| −0.080 | 1.04×10¹⁹ | 17.8420 | −0.0172 | 0.2164 | 0.0219 | −0.0005 | 0.0048 |
| −0.060 | 2.19×10¹⁹ | 37.3418 | −0.0364 | 0.4528 | 0.0459 | −0.0011 | 0.0101 |
| −0.040 | 4.43×10¹⁹ | 75.3900 | −0.0748 | 0.9143 | 0.0933 | −0.0023 | 0.0209 |
| −0.020 | 8.48×10¹⁹ | 142.7480 | −0.1460 | 1.7312 | 0.1811 | −0.0046 | 0.0418 |

Between those rows, the 1.0×10¹⁷ holes per cm³ of a net doping of 10¹⁷ have this σ/τ, in the same unit:

```
    0.171600    -0.000164     0.002081
   -0.000164     0.000210    -0.000005
    0.002081    -0.000005     0.000045
```

Dividing by ne²/mₑ = 0.2818, also in that unit, gives 1/m in 1/mₑ:

```
    0.60895    -0.00058     0.00738
   -0.00058     0.00075    -0.00002
    0.00738    -0.00002     0.00016
```

Its principal masses are 1.6 along [1 0 0], over 30 along [0 1 0] and over 30 along (−0.01, 0.02, 1.00). The conductivity mass of grains side by side is their harmonic mean, 4.92 mₑ. The Fermi level lies 0.201 eV from the edge, inside the gap, where one parabolic band of free electrons would hold 1.06×10¹⁶ per cm³. The density-of-states mass is therefore (1.00×10¹⁷/1.06×10¹⁶)^(2/3) = 4.47 mₑ.

With four different tenths of the k-points left out of the fit, though never the two at the edges, the conductivity mass is 4.916, 4.914, 4.920 and 4.919. Its largest change, 0.0049 mₑ, is taken as the error from the sampling.

For electrons at 300 K, BoltzTraP2 returned these densities and conductivities, with σ/τ in 10¹⁶ S/(m s):

| Fermi level into the band (eV) | Electrons per cm³ | xx | xy | xz | yy | yz | zz |
| --- | --- | --- | --- | --- | --- | --- | --- |
| −0.290 | 1.23×10¹⁶ | 0.0010 | 0.0000 | 0.0000 | 0.0000 | 0.0000 | 0.0000 |
| −0.270 | 2.66×10¹⁶ | 0.0022 | 0.0000 | 0.0000 | 0.0000 | 0.0000 | 0.0000 |
| −0.250 | 5.76×10¹⁶ | 0.0048 | 0.0000 | 0.0001 | 0.0000 | 0.0000 | 0.0000 |
| −0.230 | 1.25×10¹⁷ | 0.0104 | 0.0000 | 0.0001 | 0.0001 | 0.0000 | 0.0000 |
| −0.210 | 2.71×10¹⁷ | 0.0225 | 0.0000 | 0.0003 | 0.0001 | 0.0000 | 0.0001 |
| −0.190 | 5.87×10¹⁷ | 0.0487 | −0.0001 | 0.0006 | 0.0003 | 0.0000 | 0.0002 |
| −0.170 | 1.27×10¹⁸ | 0.1054 | −0.0002 | 0.0012 | 0.0006 | 0.0000 | 0.0005 |
| −0.150 | 2.75×10¹⁸ | 0.2282 | −0.0003 | 0.0026 | 0.0014 | 0.0000 | 0.0010 |
| −0.130 | 5.95×10¹⁸ | 0.4929 | −0.0007 | 0.0057 | 0.0030 | −0.0001 | 0.0022 |
| −0.110 | 1.28×10¹⁹ | 1.0607 | −0.0016 | 0.0122 | 0.0063 | −0.0002 | 0.0047 |
| −0.090 | 2.75×10¹⁹ | 2.2629 | −0.0033 | 0.0260 | 0.0134 | −0.0005 | 0.0100 |
| −0.070 | 5.81×10¹⁹ | 4.7422 | −0.0070 | 0.0546 | 0.0275 | −0.0012 | 0.0206 |

Between those rows, the 1.0×10¹⁷ electrons per cm³ of a net doping of 10¹⁷ have this σ/τ, in the same unit:

```
    0.008297    -0.000012     0.000095
   -0.000012     0.000050    -0.000002
    0.000095    -0.000002     0.000037
```

Dividing by ne²/mₑ = 0.2818, also in that unit, gives 1/m in 1/mₑ:

```
    0.02945    -0.00004     0.00034
   -0.00004     0.00018    -0.00001
    0.00034    -0.00001     0.00013
```

Its principal masses are over 30 along [1 0 0], over 30 along [0 1 0] and over 30 along (−0.01, 0.12, 0.99). The conductivity mass of grains side by side is their harmonic mean, 101 mₑ, which says only that the band is flat and its carriers are localised. The Fermi level lies 0.236 eV from the edge, inside the gap, where one parabolic band of free electrons would hold 2.75×10¹⁵ per cm³. The density-of-states mass is therefore (1.00×10¹⁷/2.75×10¹⁵)^(2/3) = 11.0 mₑ.

With four different tenths of the k-points left out of the fit, though never the two at the edges, the conductivity mass is 100.8, 100.8, 100.8 and 100.8. Its largest change, 0.022 mₑ, is taken as the error from the sampling. BoltzTraP2's four fits and sums, for both carriers, took 24 s on 4 CPUs (AMD EPYC).

Hotter carriers reach further from the edge, where a band is no longer a parabola and other valleys begin:

| Carriers | T (K) | Lightest | Middle | Heaviest | Conductivity mass | Density-of-states mass |
| --- | --- | --- | --- | --- | --- | --- |
| holes | 300 | 1.64 | over 30 | over 30 | 4.92 | 4.47 |
| holes | 600 | 2.65 | over 30 | over 30 | 7.88 | 3.94 |
| holes | 900 | 4.41 | over 30 | over 30 | 13.0 | 4.37 |
| electrons | 300 | over 30 | over 30 | over 30 | over 30 | 11.0 |
| electrons | 600 | over 30 | over 30 | over 30 | over 30 | 7.05 |
| electrons | 900 | over 30 | over 30 | over 30 | over 30 | 5.74 |

### The undoped crystal

A band holds carriers as N = 2(m kT/2πħ²)^(3/2) levels at its edge would, with m the density-of-states mass above. Heat then excites nᵢ = √(N_c N_v) exp(−E_g/2kT) of each kind. The gap is 2.769 + 3.630 = 6.399 eV, with the correction from the dielectric-dependent hybrid of r²SCAN, and is kept at its value for atoms at rest. Hybrids differ in how much exact exchange they mix in, and so in the gap. In the calculation of this polymorph's optics, HSE06 widens it by 4.156 − 2.758 = 1.398 eV. That would multiply nᵢ at 300 K by exp((3.630 − 1.398) eV/2kT), which is about 5.6×10¹⁸, and shows how uncertain nᵢ is.

| T (K) | N_c (per cm³) | N_v (per cm³) | E_g/2kT | nᵢ (per cm³) | Fermi level above the valence top (eV) |
| --- | --- | --- | --- | --- | --- |
| 300 | 9.13×10²⁰ | 2.37×10²⁰ | 123.76 | 8.29×10⁻³⁴ | 3.182 |
| 600 | 1.33×10²¹ | 5.56×10²⁰ | 61.88 | 1.15×10⁻⁶ | 3.177 |
| 900 | 1.79×10²¹ | 1.19×10²¹ | 41.25 | 1770 | 3.184 |

### Limits

A mass's error bar is its largest change when a tenth of the k-points is left out of the fit. That covers the sampling alone, and not the functional or the model. No Boltzmann mobility is given for holes. The holes' conductivity mass is over 3 electron masses, so they would go only about an atomic spacing between collisions, and band transport doesn't describe them. No Boltzmann mobility is given for electrons. The electrons' conductivity mass is over 3 electron masses, so they would go only about an atomic spacing between collisions, and band transport doesn't describe them. Whether the crystal can be doped is a question for its defects.
